# Simulated properties of CsZnCuF4, polymorph S32

The nominal charges in CsZnCuF4 are Cs +1, Zn +2, Cu +1 and F -1. A structure search gave the polymorphs and their orderings their names. “The learned potential” is the interatomic potential of that search. Our DFT code, like VASP, is a plane-wave DFT code. These logs supplement a report on the compound, whose other calculations supply the inputs that aren't derived here.

S32, an ordered state, as relaxed in r²SCAN+rVV10 with no U, in fractional coordinates:
P1; a 6.193, b 7.279, c 20.185, α 93.3, β 90.2, γ 90.4
Cs 0.762 0.471 0.063
Cs 0.264 0.513 0.429
Cs 0.261 0.003 0.305
Cs 0.763 0.968 0.185
Cs 0.764 0.423 0.565
Cs 0.265 0.560 0.934
Cs 0.263 0.027 0.813
Cs 0.768 0.951 0.675
Zn 0.513 0.483 0.249
Zn 0.012 0.484 0.248
Zn 0.263 0.715 0.115
Zn 0.762 0.258 0.385
Zn 0.511 0.480 0.748
Zn 0.021 0.479 0.748
Zn 0.266 0.688 0.608
Zn 0.763 0.235 0.881
Cu 0.529 0.965 0.494
Cu 0.000 0.965 0.494
Cu 0.763 0.766 0.393
Cu 0.262 0.202 0.104
Cu 0.482 0.016 0.006
Cu 0.043 0.014 0.005
Cu 0.764 0.750 0.866
Cu 0.265 0.180 0.602
F 0.764 0.534 0.427
F 0.262 0.437 0.070
F 0.760 0.986 0.352
F 0.262 0.988 0.151
F 0.995 0.317 0.325
F 0.499 0.650 0.173
F 0.027 0.651 0.173
F 0.529 0.318 0.325
F 0.760 0.352 0.201
F 0.264 0.618 0.295
F 0.988 0.183 0.454
F 0.487 0.801 0.051
F 0.537 0.182 0.453
F 0.044 0.796 0.049
F 0.260 0.328 0.209
F 0.765 0.641 0.289
F 0.756 0.844 0.950
F 0.264 0.410 0.568
F 0.760 0.024 0.820
F 0.268 0.961 0.642
F 0.995 0.366 0.835
F 0.502 0.625 0.667
F 0.030 0.626 0.667
F 0.536 0.368 0.835
F 0.764 0.337 0.710
F 0.268 0.634 0.787
F 0.988 0.211 0.953
F 0.496 0.757 0.540
F 0.535 0.210 0.952
F 0.036 0.758 0.540
F 0.264 0.311 0.714
F 0.769 0.657 0.779
Cs has 6 to 10 F at 2.79–3.42 Å (uncounted ones from 3.36); Zn has 5 or 6 F at 1.91–2.17 Å; Cu has 2 F at 1.80–1.88 Å.
By those neighbours, the Cs polyhedra share corners, edges and faces with one another and form a three-dimensional network; the Zn polyhedra share corners and edges with one another and form chains; no two Cu share an anion. All the bonds between cations and anions together form a three-dimensional network.

A calculation below may use another cell or other axes, or relax the structure again.

## Charges and bonding of CsZnCuF4 in polymorph S32

It is one ordered structure, in space group P1.

Bader's analysis divides space at the surfaces across which the electron density has no gradient, so that each nucleus has a basin. The basins were found in the density of all electrons, rebuilt from the projector-augmented waves, with the weights of Yu and Trinkle in critic2. The smooth valence density was then added up in them, since a grid can't resolve the cusps at the nuclei.

The cell has 56 atoms, and these vectors in Å, which fix the axes x, y and z and all fractional coordinates: a₁ = (6.1933, -0.0262, -0.0055); a₂ = (-0.0180, 7.2773, 0.1341); a₃ = (0.0878, 0.7837, 20.1692). The density is that of r²SCAN+rVV10 in VASP at 600 eV, on a 3×3×1 mesh of k-points, and is tabulated on a grid of 108×128×360 points.

```
       N       E                     dE             d eps       ncg     rms          rms(c)
DAV:   1    -0.584949827940E+03   -0.58495E+03   -0.20277E+01  4785   0.423E+01    0.187E+01
DAV:   2    -0.584028095940E+03    0.92173E+00   -0.20134E+01  3795   0.584E+01    0.170E+01
DAV:   3    -0.582695027993E+03    0.13331E+01   -0.59213E+00  4170   0.222E+01    0.574E+00
DAV:   4    -0.582420095848E+03    0.27493E+00   -0.11951E+00  4500   0.944E+00    0.319E+00
DAV:   5    -0.582425760112E+03   -0.56643E-02   -0.41676E-01  5460   0.325E+00    0.278E+00
DAV:   6    -0.582433541874E+03   -0.77818E-02   -0.14516E-01  4575   0.283E+00    0.169E+00
DAV:   7    -0.582420914029E+03    0.12628E-01   -0.62474E-02  5175   0.313E+00    0.671E-01
DAV:   8    -0.582420298592E+03    0.61544E-03   -0.41636E-02  5205   0.133E+00    0.558E-01
DAV:   9    -0.582420009900E+03    0.28869E-03   -0.10161E-02  4350   0.665E-01    0.529E-01
DAV:  10    -0.582419901906E+03    0.10799E-03   -0.26345E-03  5760   0.240E-01    0.417E-01
DAV:  11    -0.582419638492E+03    0.26341E-03   -0.15418E-03  5160   0.476E-01    0.172E-01
DAV:  12    -0.582419499272E+03    0.13922E-03   -0.76404E-04  4140   0.323E-01    0.709E-02
DAV:  13    -0.582419493324E+03    0.59479E-05   -0.35563E-04  4320   0.158E-01    0.459E-02
DAV:  14    -0.582419478788E+03    0.14536E-04   -0.90725E-05  3855   0.833E-02
   1 F= -.58241948E+03 E0= -.58241948E+03  d E =-.113819E-23
```

This is critic2's table, with the atoms in order of atomic number. Volumes are in bohr³, each of 0.14818 Å³. The last column has the valence electrons in each basin, and the columns cp, ncp and mult, which label the sites, aren't used. Nor are Pop and Lap, the sums of the whole density and its Laplacian, which the cusps spoil.

```
* Integrated atomic properties
# Integrable properties 1 to 4
# Id   cp   ncp   Name  Z   mult     Volume            Pop             Lap          electrons
  1    1    1      F    9   --   9.00705991E+01  9.73493632E+00 -2.68535375E-02  7.76038180E+00
  2    2    2      F    9   --   9.22122384E+01  9.76323885E+00  1.94352553E-01  7.76689804E+00
  3    3    3      F    9   --   9.41506053E+01  9.75200926E+00 -1.49365356E-01  7.75090211E+00
  4    4    4      F    9   --   8.99287840E+01  9.71972033E+00 -3.90785809E-02  7.75743829E+00
  5    5    5      F    9   --   8.97869236E+01  9.76022806E+00  6.51750739E-02  7.78433810E+00
  6    6    6      F    9   --   8.87632480E+01  9.78514428E+00 -1.97152175E-02  7.78322565E+00
  7    7    7      F    9   --   8.89607227E+01  9.78134511E+00 -7.03586070E-02  7.78371255E+00
  8    8    8      F    9   --   8.97137304E+01  9.81636228E+00 -3.26612373E-02  7.78421792E+00
  9    9    9      F    9   --   9.62730150E+01  9.85610046E+00 -5.10877554E-01  7.79819984E+00
  10   10   10     F    9   --   9.41503483E+01  9.79850119E+00 -7.70405051E-02  7.80063617E+00
  11   11   11     F    9   --   9.24814055E+01  9.71702370E+00 -6.03113460E-03  7.74239823E+00
  12   12   12     F    9   --   8.81022656E+01  9.69997277E+00  3.66566073E-02  7.74738035E+00
  13   13   13     F    9   --   9.25593239E+01  9.75474709E+00  4.73550181E-02  7.74233525E+00
  14   14   14     F    9   --   8.85184163E+01  9.74394839E+00 -3.11065764E-03  7.74799279E+00
  15   15   15     F    9   --   9.21275451E+01  9.81506058E+00  3.80143607E-02  7.78739165E+00
  16   16   16     F    9   --   9.40659079E+01  9.79895612E+00 -4.86201257E-02  7.78865908E+00
  17   17   17     F    9   --   9.98947379E+01  9.77843544E+00  6.10498451E-02  7.75853757E+00
  18   18   18     F    9   --   9.00614023E+01  9.70955217E+00 -3.20504078E-01  7.75786254E+00
  19   19   19     F    9   --   9.77004868E+01  9.88689499E+00 -1.13710749E-01  7.80455676E+00
  20   20   20     F    9   --   9.56918518E+01  9.93102587E+00 -1.49923368E-01  7.75158317E+00
  21   21   21     F    9   --   8.98486100E+01  9.76776264E+00 -4.08959360E-02  7.78809015E+00
  22   22   22     F    9   --   8.92222813E+01  9.84250663E+00  3.97180225E-02  7.78089245E+00
  23   23   23     F    9   --   8.92769808E+01  9.83178642E+00  1.52164620E-02  7.78113295E+00
  24   24   24     F    9   --   8.95983303E+01  9.82345769E+00 -3.52322052E-02  7.78725101E+00
  25   25   25     F    9   --   9.68323202E+01  9.75837134E+00  2.41190138E-02  7.79098092E+00
  26   26   26     F    9   --   9.69249614E+01  9.79149439E+00  2.50363876E-02  7.79598164E+00
  27   27   27     F    9   --   9.65139321E+01  9.81612192E+00  1.26530659E-01  7.75429500E+00
  28   28   28     F    9   --   9.05930092E+01  9.72506085E+00  6.99558727E-02  7.74439437E+00
  29   29   29     F    9   --   9.62916095E+01  9.75224066E+00  8.39935487E-01  7.75503907E+00
  30   30   30     F    9   --   9.07391293E+01  9.80124822E+00 -9.40719003E-03  7.74480650E+00
  31   31   31     F    9   --   9.59803173E+01  9.78635333E+00 -1.71635567E-02  7.79183609E+00
  32   32   32     F    9   --   8.39701200E+01  9.76727610E+00 -3.02150857E-02  7.74631840E+00
  33   33   33     Cu   29  --   1.19558775E+02  2.80625906E+01  1.29549741E-01  1.03701415E+01
  34   34   34     Cu   29  --   1.19674420E+02  2.83962189E+01  4.04479373E-01  1.03706713E+01
  35   35   35     Cu   29  --   1.10632367E+02  2.73854927E+01  9.94377504E-03  1.02785675E+01
  36   36   36     Cu   29  --   1.08830120E+02  2.74219767E+01  6.36432916E-02  1.02910986E+01
  37   37   37     Cu   29  --   1.11562504E+02  3.61049287E+01  3.78602951E-01  1.03162801E+01
  38   38   38     Cu   29  --   1.12514217E+02  2.84746156E+01 -1.01650255E+00  1.03189200E+01
  39   39   39     Cu   29  --   1.23776319E+02  2.73190706E+01  3.19706010E-02  1.02938299E+01
  40   40   40     Cu   29  --   1.17172286E+02  2.74897535E+01  1.48668889E-01  1.02995987E+01
  41   41   41     Zn   30  --   5.86857854E+01  2.74383710E+01  1.80882036E-02  1.05061355E+01
  42   42   42     Zn   30  --   5.86660964E+01  2.79292285E+01  3.11869465E-02  1.05063593E+01
  43   43   43     Zn   30  --   5.74983804E+01  2.71679744E+01 -1.75388637E-02  1.05020190E+01
  44   44   44     Zn   30  --   5.79006329E+01  2.75982258E+01 -1.70841949E-01  1.04969389E+01
  45   45   45     Zn   30  --   5.88334417E+01  2.79535940E+01  1.96877036E-02  1.05055345E+01
  46   46   46     Zn   30  --   5.87584214E+01  2.79559863E+01  2.07904122E-02  1.05054542E+01
  47   47   47     Zn   30  --   5.79995599E+01  2.98226727E+01 -9.43278552E-02  1.04932183E+01
  48   48   48     Zn   30  --   6.85941270E+01  2.83425619E+01 -1.76091392E-02  1.05352868E+01
  49   49   49     Cs   55  --   2.21267203E+02  5.23872799E+01 -3.29913988E-01  8.09589585E+00
  50   50   50     Cs   55  --   2.07957926E+02  5.21085039E+01 -2.13941509E-01  8.09321367E+00
  51   51   51     Cs   55  --   2.29748817E+02  5.28648437E+01  1.15063958E-01  8.08552106E+00
  52   52   52     Cs   55  --   2.28055372E+02  5.24122319E+01  7.22531588E-01  8.08784230E+00
  53   53   53     Cs   55  --   2.07743393E+02  5.22699742E+01  8.33730972E-02  8.09611144E+00
  54   54   54     Cs   55  --   2.22566461E+02  5.24197940E+01 -7.75516376E-02  8.10848853E+00
  55   55   55     Cs   55  --   2.35123042E+02  5.21105280E+01 -5.22882047E-01  8.09202386E+00
  56   56   56     Cs   55  --   2.25956642E+02  5.42084226E+01  4.01178325E-01  8.09117949E+00
------------------------------------------------------------------------------------------------
  Sum                            6.13008147E+03  1.18871172E+03 -3.24005267E-11  4.79999997E+02
```

critic2 took 15.6 s, reading the grids included, with 16 threads (AMD EPYC).

The basins hold 480.000 of the cell's 480 valence electrons, and fill 908.38 of its 908.38 Å³. An atom's charge is the valence count that the calculation gives it, less the electrons N in its basin. Its radius is that of a sphere of the basin's volume.

| Site | Atoms | Fractional position | Valence | N | Charge (e) | Volume (Å³) | Radius (Å) |
| --- | --- | --- | --- | --- | --- | --- | --- |
| Cs1 | 1 | 0.238 0.529 0.063 | 9 | 8.096 | +0.904 | 32.79 | 1.99 |
| Cs2 | 1 | 0.736 0.487 0.429 | 9 | 8.093 | +0.907 | 30.82 | 1.94 |
| Cs3 | 1 | 0.739 0.997 0.305 | 9 | 8.085 | +0.915 | 34.05 | 2.01 |
| Cs4 | 1 | 0.237 0.032 0.185 | 9 | 8.088 | +0.912 | 33.79 | 2.01 |
| Cs5 | 1 | 0.236 0.577 0.565 | 9 | 8.096 | +0.904 | 30.78 | 1.94 |
| Cs6 | 1 | 0.735 0.440 0.934 | 9 | 8.108 | +0.892 | 32.98 | 1.99 |
| Cs7 | 1 | 0.737 0.973 0.813 | 9 | 8.092 | +0.908 | 34.84 | 2.03 |
| Cs8 | 1 | 0.232 0.049 0.675 | 9 | 8.091 | +0.909 | 33.48 | 2.00 |
| Zn1 | 1 | 0.487 0.517 0.249 | 12 | 10.506 | +1.494 | 8.70 | 1.28 |
| Zn2 | 1 | 0.988 0.516 0.248 | 12 | 10.506 | +1.494 | 8.69 | 1.28 |
| Zn3 | 1 | 0.737 0.285 0.115 | 12 | 10.502 | +1.498 | 8.52 | 1.27 |
| Zn4 | 1 | 0.238 0.742 0.385 | 12 | 10.497 | +1.503 | 8.58 | 1.27 |
| Zn5 | 1 | 0.489 0.520 0.748 | 12 | 10.505 | +1.495 | 8.72 | 1.28 |
| Zn6 | 1 | 0.979 0.521 0.748 | 12 | 10.505 | +1.495 | 8.71 | 1.28 |
| Zn7 | 1 | 0.734 0.312 0.608 | 12 | 10.493 | +1.507 | 8.59 | 1.27 |
| Zn8 | 1 | 0.237 0.765 0.881 | 12 | 10.535 | +1.465 | 10.16 | 1.34 |
| Cu1 | 1 | 0.471 0.035 0.494 | 11 | 10.370 | +0.630 | 17.72 | 1.62 |
| Cu2 | 1 | 0.000 0.035 0.494 | 11 | 10.371 | +0.629 | 17.73 | 1.62 |
| Cu3 | 1 | 0.237 0.234 0.393 | 11 | 10.279 | +0.721 | 16.39 | 1.58 |
| Cu4 | 1 | 0.738 0.798 0.104 | 11 | 10.291 | +0.709 | 16.13 | 1.57 |
| Cu5 | 1 | 0.518 0.984 0.006 | 11 | 10.316 | +0.684 | 16.53 | 1.58 |
| Cu6 | 1 | 0.957 0.986 0.005 | 11 | 10.319 | +0.681 | 16.67 | 1.58 |
| Cu7 | 1 | 0.236 0.250 0.866 | 11 | 10.294 | +0.706 | 18.34 | 1.64 |
| Cu8 | 1 | 0.735 0.820 0.602 | 11 | 10.300 | +0.700 | 17.36 | 1.61 |
| F1 | 1 | 0.236 0.466 0.427 | 7 | 7.760 | -0.760 | 13.35 | 1.47 |
| F2 | 1 | 0.738 0.563 0.070 | 7 | 7.767 | -0.767 | 13.66 | 1.48 |
| F3 | 1 | 0.240 0.014 0.352 | 7 | 7.751 | -0.751 | 13.95 | 1.49 |
| F4 | 1 | 0.738 0.012 0.151 | 7 | 7.757 | -0.757 | 13.33 | 1.47 |
| F5 | 1 | 0.005 0.683 0.325 | 7 | 7.784 | -0.784 | 13.31 | 1.47 |
| F6 | 1 | 0.501 0.350 0.173 | 7 | 7.783 | -0.783 | 13.15 | 1.46 |
| F7 | 1 | 0.973 0.349 0.173 | 7 | 7.784 | -0.784 | 13.18 | 1.47 |
| F8 | 1 | 0.471 0.682 0.325 | 7 | 7.784 | -0.784 | 13.29 | 1.47 |
| F9 | 1 | 0.240 0.648 0.201 | 7 | 7.798 | -0.798 | 14.27 | 1.50 |
| F10 | 1 | 0.736 0.382 0.295 | 7 | 7.801 | -0.801 | 13.95 | 1.49 |
| F11 | 1 | 0.012 0.817 0.454 | 7 | 7.742 | -0.742 | 13.70 | 1.48 |
| F12 | 1 | 0.513 0.199 0.051 | 7 | 7.747 | -0.747 | 13.06 | 1.46 |
| F13 | 1 | 0.463 0.818 0.453 | 7 | 7.742 | -0.742 | 13.72 | 1.48 |
| F14 | 1 | 0.956 0.204 0.049 | 7 | 7.748 | -0.748 | 13.12 | 1.46 |
| F15 | 1 | 0.740 0.672 0.209 | 7 | 7.787 | -0.787 | 13.65 | 1.48 |
| F16 | 1 | 0.235 0.359 0.289 | 7 | 7.789 | -0.789 | 13.94 | 1.49 |
| F17 | 1 | 0.244 0.156 0.950 | 7 | 7.758 | -0.758 | 14.80 | 1.52 |
| F18 | 1 | 0.736 0.590 0.568 | 7 | 7.758 | -0.758 | 13.35 | 1.47 |
| F19 | 1 | 0.240 0.976 0.820 | 7 | 7.805 | -0.805 | 14.48 | 1.51 |
| F20 | 1 | 0.732 0.040 0.642 | 7 | 7.752 | -0.752 | 14.18 | 1.50 |
| F21 | 1 | 0.005 0.634 0.835 | 7 | 7.788 | -0.788 | 13.31 | 1.47 |
| F22 | 1 | 0.498 0.375 0.667 | 7 | 7.781 | -0.781 | 13.22 | 1.47 |
| F23 | 1 | 0.970 0.374 0.667 | 7 | 7.781 | -0.781 | 13.23 | 1.47 |
| F24 | 1 | 0.464 0.632 0.835 | 7 | 7.787 | -0.787 | 13.28 | 1.47 |
| F25 | 1 | 0.236 0.663 0.710 | 7 | 7.791 | -0.791 | 14.35 | 1.51 |
| F26 | 1 | 0.732 0.366 0.787 | 7 | 7.796 | -0.796 | 14.36 | 1.51 |
| F27 | 1 | 0.012 0.789 0.953 | 7 | 7.754 | -0.754 | 14.30 | 1.51 |
| F28 | 1 | 0.504 0.243 0.540 | 7 | 7.744 | -0.744 | 13.42 | 1.47 |
| F29 | 1 | 0.465 0.790 0.952 | 7 | 7.755 | -0.755 | 14.27 | 1.50 |
| F30 | 1 | 0.964 0.242 0.540 | 7 | 7.745 | -0.745 | 13.45 | 1.48 |
| F31 | 1 | 0.736 0.689 0.714 | 7 | 7.792 | -0.792 | 14.22 | 1.50 |
| F32 | 1 | 0.231 0.343 0.779 | 7 | 7.746 | -0.746 | 12.44 | 1.44 |

For an error bar the charges were found again in r²SCAN with lighter settings: 500 eV, a 2×2×1 mesh, a grid of 90×100×288 points and no rVV10.

```
* Integrated atomic properties
# Integrable properties 1 to 4
# Id   cp   ncp   Name  Z   mult     Volume            Pop             Lap          electrons
  1    1    1      F    9   --   8.98876038E+01  9.75976352E+00 -7.39979936E-01  7.75840272E+00
  2    2    2      F    9   --   9.21854682E+01  9.69102630E+00 -4.51900118E+00  7.76594644E+00
  3    3    3      F    9   --   9.42711149E+01  9.66588913E+00  2.02922774E-01  7.75081586E+00
  4    4    4      F    9   --   8.98809718E+01  9.68212703E+00  3.69729486E-01  7.75651697E+00
  5    5    5      F    9   --   8.96114623E+01  9.70119385E+00  4.88096253E-02  7.78409710E+00
  6    6    6      F    9   --   8.86900962E+01  1.00826298E+01  4.19583902E-02  7.78356672E+00
  7    7    7      F    9   --   8.89474352E+01  9.81801875E+00 -6.86547167E-02  7.78425945E+00
  8    8    8      F    9   --   8.95989526E+01  9.71936610E+00 -2.66241044E-03  7.78422702E+00
  9    9    9      F    9   --   9.60047141E+01  9.76864606E+00 -8.64507778E-01  7.79818160E+00
  10   10   10     F    9   --   9.39170647E+01  9.87863831E+00 -4.37304309E-01  7.80069830E+00
  11   11   11     F    9   --   9.23893820E+01  9.72796088E+00 -1.28206100E-01  7.74132596E+00
  12   12   12     F    9   --   8.80100264E+01  9.84038884E+00 -1.03285410E-01  7.74665492E+00
  13   13   13     F    9   --   9.24298676E+01  9.68593937E+00 -1.55951472E-01  7.74105365E+00
  14   14   14     F    9   --   8.84905220E+01  9.76619765E+00  9.21318379E-02  7.74743875E+00
  15   15   15     F    9   --   9.20179109E+01  9.74494448E+00  3.62527111E-02  7.78876441E+00
  16   16   16     F    9   --   9.39911563E+01  9.87388144E+00  4.36027095E-02  7.79010805E+00
  17   17   17     F    9   --   9.98836218E+01  9.69164886E+00 -1.09677433E-01  7.75846511E+00
  18   18   18     F    9   --   8.97861735E+01  9.76522639E+00 -1.46997151E+00  7.75525071E+00
  19   19   19     F    9   --   9.74918467E+01  9.74358189E+00 -4.59253043E-03  7.80373470E+00
  20   20   20     F    9   --   9.57187141E+01  9.95743863E+00  1.93457013E+00  7.75084084E+00
  21   21   21     F    9   --   8.97185707E+01  9.68500494E+00  6.66846043E-02  7.78798514E+00
  22   22   22     F    9   --   8.91086640E+01  9.75810151E+00  5.63127203E-01  7.78107037E+00
  23   23   23     F    9   --   8.91069782E+01  9.74863703E+00  4.93931361E-01  7.78099926E+00
  24   24   24     F    9   --   8.94011947E+01  9.77943790E+00 -7.16763566E-02  7.78689287E+00
  25   25   25     F    9   --   9.65466791E+01  9.73756120E+00  6.83668060E-01  7.79056433E+00
  26   26   26     F    9   --   9.68766513E+01  9.77003141E+00  1.47344242E-02  7.79655357E+00
  27   27   27     F    9   --   9.64095148E+01  9.78211677E+00  8.58562078E-03  7.75340611E+00
  28   28   28     F    9   --   9.05735530E+01  9.66815215E+00 -3.52407087E-01  7.74389566E+00
  29   29   29     F    9   --   9.62028427E+01  1.00535349E+01 -4.30139567E-01  7.75424797E+00
  30   30   30     F    9   --   9.06532111E+01  9.69621142E+00 -1.88935788E-01  7.74403671E+00
  31   31   31     F    9   --   9.58750801E+01  9.77154076E+00 -2.95639101E-01  7.79214800E+00
  32   32   32     F    9   --   8.38451464E+01  9.69426266E+00 -3.88790851E-01  7.74598905E+00
  33   33   33     Cu   29  --   1.19833681E+02  2.68546715E+01 -7.33913222E-02  1.03728660E+01
  34   34   34     Cu   29  --   1.19926614E+02  2.71043650E+01  2.04509177E-01  1.03732321E+01
  35   35   35     Cu   29  --   1.10617162E+02  2.69989579E+01 -8.64510246E-03  1.02796578E+01
  36   36   36     Cu   29  --   1.08855269E+02  2.77852163E+01  2.36912334E-02  1.02916183E+01
  37   37   37     Cu   29  --   1.11839073E+02  2.68710126E+01 -5.78864906E-02  1.03185581E+01
  38   38   38     Cu   29  --   1.12874367E+02  2.69713486E+01  5.00337998E-01  1.03215895E+01
  39   39   39     Cu   29  --   1.23798296E+02  2.89592932E+01  1.09818125E+00  1.02949625E+01
  40   40   40     Cu   29  --   1.17380571E+02  3.10371464E+01  5.92305031E-01  1.03021992E+01
  41   41   41     Zn   30  --   5.89678683E+01  2.71687517E+01 -3.60890544E-02  1.05047496E+01
  42   42   42     Zn   30  --   5.89521182E+01  2.71687572E+01 -1.66770689E-03  1.05050421E+01
  43   43   43     Zn   30  --   5.75957237E+01  2.70616880E+01 -9.15530490E-02  1.05003536E+01
  44   44   44     Zn   30  --   5.79922856E+01  2.77637211E+01  1.00574269E-02  1.04952883E+01
  45   45   45     Zn   30  --   5.91645107E+01  3.09655734E+01 -3.65585558E-01  1.05042871E+01
  46   46   46     Zn   30  --   5.90601636E+01  2.97112097E+01 -2.97162873E-01  1.05041675E+01
  47   47   47     Zn   30  --   5.81034765E+01  3.38917826E+01 -8.41664911E-01  1.04916120E+01
  48   48   48     Zn   30  --   6.85729322E+01  2.70220776E+01 -2.32596720E-01  1.05334030E+01
  49   49   49     Cs   55  --   2.21666081E+02  5.33230695E+01  5.55126767E-01  8.09774149E+00
  50   50   50     Cs   55  --   2.08343125E+02  5.17732219E+01  1.10686810E+00  8.09634501E+00
  51   51   51     Cs   55  --   2.29595454E+02  5.21575444E+01  8.52047743E-02  8.08514418E+00
  52   52   52     Cs   55  --   2.27773977E+02  5.20224556E+01  4.25219986E-02  8.08685763E+00
  53   53   53     Cs   55  --   2.08067898E+02  5.24559542E+01  6.71007179E-01  8.09954970E+00
  54   54   54     Cs   55  --   2.22703121E+02  1.10327951E+02  3.46555214E+00  8.10928004E+00
  55   55   55     Cs   55  --   2.34888390E+02  5.28087672E+01  9.44446154E-01  8.09130273E+00
  56   56   56     Cs   55  --   2.25903444E+02  5.45178251E+01 -1.68001031E+00  8.09180236E+00
  57    --   --    ??   --  --   8.36741405E-02  2.55519865E-04  1.17118451E-01  2.55318810E-04
------------------------------------------------------------------------------------------------
  Sum                            6.13008147E+03  1.24543172E+03 -9.68716773E-12  4.80000003E+02
```

critic2 took 6.4 s, reading the grids included, with 16 threads (AMD EPYC).

Then they were found with those settings in the hybrid HSE06.

```
       N       E                     dE             d eps       ncg     rms          rms(c)
DAV:   1    -0.289819262047E+03   -0.28982E+03   -0.61986E+00  3660   0.576E+01    0.288E+01
DAV:   2    -0.289911241911E+03   -0.91980E-01   -0.23029E+00  3135   0.934E+00    0.292E+01
DAV:   3    -0.289897011930E+03    0.14230E-01   -0.31957E-01  3795   0.351E+00    0.239E+01
DAV:   4    -0.289898534232E+03   -0.15223E-02   -0.52942E-02  3270   0.188E+00    0.185E+01
DAV:   5    -0.289893285296E+03    0.52489E-02   -0.92101E-03  1590   0.892E-01    0.140E+01
DAV:   6    -0.289890918855E+03    0.23664E-02   -0.46199E-03  1530   0.446E-01    0.106E+01
DAV:   7    -0.289889824693E+03    0.10942E-02   -0.17811E-03  1230   0.250E-01    0.803E+00
DAV:   8    -0.289889216227E+03    0.60847E-03   -0.10714E-03  1200   0.283E-01    0.611E+00
DAV:   9    -0.289888959780E+03    0.25645E-03   -0.12501E-03  1200   0.206E-01    0.467E+00
DAV:  10    -0.289888849665E+03    0.11011E-03   -0.80888E-04  1200   0.312E-01    0.358E+00
DAV:  11    -0.289888826640E+03    0.23025E-04   -0.76495E-04  1200   0.181E-01    0.275E+00
DAV:  12    -0.289888833827E+03   -0.71874E-05   -0.54129E-04  1200   0.256E-01    0.212E+00
DAV:  13    -0.289888854884E+03   -0.21057E-04   -0.45520E-04  1200   0.164E-01    0.164E+00
DAV:  14    -0.289888879334E+03   -0.24450E-04   -0.33902E-04  1200   0.191E-01
   1 F= -.28988888E+03 E0= -.28988888E+03  d E =-.303562E-26
```

```
* Integrated atomic properties
# Integrable properties 1 to 4
# Id   cp   ncp   Name  Z   mult     Volume            Pop             Lap          electrons
  1    1    1      F    9   --   9.05481895E+01  9.77226686E+00 -6.91895823E-01  7.77069448E+00
  2    2    2      F    9   --   9.29253755E+01  9.70313062E+00 -4.09161189E+00  7.77777873E+00
  3    3    3      F    9   --   9.49749918E+01  9.67817547E+00  2.32821331E-01  7.76279907E+00
  4    4    4      F    9   --   9.04998333E+01  9.69365147E+00  4.22814239E-01  7.76748019E+00
  5    5    5      F    9   --   8.99530185E+01  9.71061950E+00  4.88614887E-02  7.79286661E+00
  6    6    6      F    9   --   8.90277492E+01  1.00916082E+01  6.60523560E-02  7.79189929E+00
  7    7    7      F    9   --   8.92875858E+01  9.82710031E+00 -6.56073339E-02  7.79257990E+00
  8    8    8      F    9   --   8.99423021E+01  9.72872767E+00 -4.90163466E-03  7.79294257E+00
  9    9    9      F    9   --   9.65622041E+01  9.77856893E+00 -7.91041588E-01  7.80741795E+00
  10   10   10     F    9   --   9.44336839E+01  9.88830368E+00 -3.98971270E-01  7.80975272E+00
  11   11   11     F    9   --   9.31947651E+01  9.73956997E+00 -1.25931241E-01  7.75310784E+00
  12   12   12     F    9   --   8.85930941E+01  9.85176241E+00 -9.21271523E-02  7.75768571E+00
  13   13   13     F    9   --   9.32421231E+01  9.69761321E+00 -7.75250248E-02  7.75288518E+00
  14   14   14     F    9   --   8.90733184E+01  9.77761890E+00  1.21423128E-01  7.75849101E+00
  15   15   15     F    9   --   9.25228923E+01  9.75528874E+00 -7.16001240E-02  7.79832705E+00
  16   16   16     F    9   --   9.45177359E+01  9.88423352E+00  4.15617723E-02  7.79981177E+00
  17   17   17     F    9   --   1.00944714E+02  9.70466786E+00 -5.99556060E-02  7.77131789E+00
  18   18   18     F    9   --   9.04404847E+01  9.77751101E+00 -1.37075677E+00  7.76733539E+00
  19   19   19     F    9   --   9.80359934E+01  9.75291412E+00 -5.78558786E-02  7.81285597E+00
  20   20   20     F    9   --   9.64274371E+01  9.96923050E+00  1.96811579E+00  7.76253055E+00
  21   21   21     F    9   --   9.02640761E+01  9.69428229E+00  3.59859309E-02  7.79717448E+00
  22   22   22     F    9   --   8.94360214E+01  9.76740715E+00  3.93409719E-01  7.78992486E+00
  23   23   23     F    9   --   8.94358985E+01  9.75798942E+00  3.36757263E-01  7.78989046E+00
  24   24   24     F    9   --   8.99498336E+01  9.78865775E+00 -6.12192253E-02  7.79606884E+00
  25   25   25     F    9   --   9.70974453E+01  9.74741509E+00  7.21896752E-01  7.80007783E+00
  26   26   26     F    9   --   9.74331333E+01  9.77991350E+00  6.79992926E-01  7.80617393E+00
  27   27   27     F    9   --   9.72803400E+01  9.79319225E+00  9.17103284E-03  7.76468178E+00
  28   28   28     F    9   --   9.13448037E+01  9.67949510E+00 -3.36980626E-01  7.75534511E+00
  29   29   29     F    9   --   9.70671115E+01  1.00646300E+01 -4.30372213E-01  7.76564957E+00
  30   30   30     F    9   --   9.14103597E+01  9.70751926E+00 -1.66137412E-01  7.75546463E+00
  31   31   31     F    9   --   9.64660187E+01  9.78137973E+00 -1.71335117E-01  7.80172919E+00
  32   32   32     F    9   --   8.43462145E+01  9.70462300E+00 -3.90827909E-01  7.75592838E+00
  33   33   33     Cu   29  --   1.17947075E+02  2.68327330E+01  3.31431266E-02  1.03521394E+01
  34   34   34     Cu   29  --   1.18080252E+02  2.70826210E+01  3.01893508E-01  1.03525450E+01
  35   35   35     Cu   29  --   1.08964997E+02  2.69933071E+01  5.37872380E-03  1.02746266E+01
  36   36   36     Cu   29  --   1.07228375E+02  2.77765173E+01  5.77929111E-03  1.02841968E+01
  37   37   37     Cu   29  --   1.09960986E+02  2.68558261E+01 -5.85005239E-01  1.03037782E+01
  38   38   38     Cu   29  --   1.10940201E+02  2.69554303E+01  3.34504389E-01  1.03058003E+01
  39   39   39     Cu   29  --   1.21266021E+02  2.89517746E+01  8.69487009E-01  1.02877688E+01
  40   40   40     Cu   29  --   1.15368877E+02  3.10256026E+01  4.60550740E-01  1.02914811E+01
  41   41   41     Zn   30  --   5.81282068E+01  2.71503074E+01 -4.22579457E-02  1.04861172E+01
  42   42   42     Zn   30  --   5.81138407E+01  2.71502949E+01 -2.00847969E-03  1.04863877E+01
  43   43   43     Zn   30  --   5.68316266E+01  2.70447761E+01 -5.45024681E-02  1.04833375E+01
  44   44   44     Zn   30  --   5.72021117E+01  2.77460355E+01  6.77113068E-04  1.04776256E+01
  45   45   45     Zn   30  --   5.83159715E+01  3.09466480E+01 -2.94305924E-01  1.04855090E+01
  46   46   46     Zn   30  --   5.82163939E+01  2.96924195E+01 -2.42125656E-01  1.04854886E+01
  47   47   47     Zn   30  --   5.73227608E+01  3.38744262E+01 -8.30005689E-01  1.04745324E+01
  48   48   48     Zn   30  --   6.73127392E+01  2.69986790E+01  3.26016696E-02  1.05103900E+01
  49   49   49     Cs   55  --   2.22241168E+02  5.33119529E+01  2.62834996E-01  8.08740751E+00
  50   50   50     Cs   55  --   2.08563323E+02  5.17627974E+01  9.39019623E-01  8.08654997E+00
  51   51   51     Cs   55  --   2.30124576E+02  5.21488930E+01 -6.74299320E-02  8.07637031E+00
  52   52   52     Cs   55  --   2.28125278E+02  5.20128773E+01 -7.58951393E-02  8.07680582E+00
  53   53   53     Cs   55  --   2.08240194E+02  5.24453589E+01  5.56883544E-01  8.08955833E+00
  54   54   54     Cs   55  --   2.23151404E+02  1.10315092E+02  3.44964679E+00  8.09797644E+00
  55   55   55     Cs   55  --   2.35450824E+02  5.27987179E+01  9.98288383E-01  8.08213377E+00
  56   56   56     Cs   55  --   2.26231265E+02  5.45082776E+01 -1.70102326E+00  8.08259125E+00
  57    --   --    ??   --  --   7.42510172E-02  2.16396794E-04  2.16609357E-02  2.17117618E-04
------------------------------------------------------------------------------------------------
  Sum                            6.13008147E+03  1.24543065E+03 -4.26509522E-12  4.80000003E+02
```

The error bar is the root of the sum of the squares of the two changes in each element's mean. It covers the settings and the choice between these two functionals, and not the choice of how to divide space.

| Element | First run (e) | Lighter settings (e) | HSE06 (e) | ± |
| --- | --- | --- | --- | --- |
| Cs | +0.906 | +0.905 | +0.915 | 0.010 |
| Zn | +1.494 | +1.495 | +1.514 | 0.019 |
| Cu | +0.683 | +0.681 | +0.693 | 0.013 |
| F | -0.771 | -0.770 | -0.781 | 0.010 |

Hirshfeld's rule divides space otherwise. It shares the density at each point among the atoms in proportion to their free, neutral densities, and usually gives smaller charges. Here it was applied to the smooth valence density of the first run.

```
* Integrated atomic properties
# Integrable properties 1 to 4
# Id   cp   ncp   Name  Z   mult     Volume            Pop             Lap          electrons
  1    1    1      F    9   --   6.21511332E+01  9.22968386E+00 -1.98107421E+00  7.25246028E+00
  2    2    2      F    9   --   6.30670357E+01  9.26001487E+00 -1.97368947E+00  7.26115553E+00
  3    3    3      F    9   --   6.37487135E+01  9.24141354E+00 -1.96471254E+00  7.23757502E+00
  4    4    4      F    9   --   6.20970149E+01  9.21243488E+00 -1.97884945E+00  7.24755163E+00
  5    5    5      F    9   --   6.04825859E+01  9.22812852E+00 -2.11109345E+00  7.25037506E+00
  6    6    6      F    9   --   6.00013842E+01  9.25117248E+00 -2.11781482E+00  7.24736226E+00
  7    7    7      F    9   --   6.01160604E+01  9.24725555E+00 -2.11744002E+00  7.24774660E+00
  8    8    8      F    9   --   6.04131058E+01  9.28404784E+00 -2.11544508E+00  7.25002538E+00
  9    9    9      F    9   --   6.36405786E+01  9.33461808E+00 -2.07093745E+00  7.27505662E+00
  10   10   10     F    9   --   6.27200353E+01  9.27766849E+00 -2.07904052E+00  7.27805960E+00
  11   11   11     F    9   --   6.28694674E+01  9.20727672E+00 -1.96411504E+00  7.22978520E+00
  12   12   12     F    9   --   6.12122467E+01  9.19086626E+00 -1.96276228E+00  7.23543304E+00
  13   13   13     F    9   --   6.29104651E+01  9.24465251E+00 -1.96645914E+00  7.22937322E+00
  14   14   14     F    9   --   6.13455846E+01  9.23432835E+00 -1.98011966E+00  7.23552433E+00
  15   15   15     F    9   --   6.05380868E+01  9.27081012E+00 -2.13008680E+00  7.24114726E+00
  16   16   16     F    9   --   6.13521708E+01  9.25374451E+00 -2.12666373E+00  7.24144669E+00
  17   17   17     F    9   --   6.49545084E+01  9.27901404E+00 -1.82810056E+00  7.25597696E+00
  18   18   18     F    9   --   6.20493680E+01  9.20288009E+00 -1.97617847E+00  7.24843689E+00
  19   19   19     F    9   --   6.52919048E+01  9.37801180E+00 -1.97249913E+00  7.29387144E+00
  20   20   20     F    9   --   6.42880550E+01  9.41855611E+00 -1.97164800E+00  7.23634527E+00
  21   21   21     F    9   --   6.07096911E+01  9.23618842E+00 -2.09196097E+00  7.25466147E+00
  22   22   22     F    9   --   6.03002195E+01  9.31338521E+00 -2.10017031E+00  7.24988070E+00
  23   23   23     F    9   --   6.03553109E+01  9.30291463E+00 -2.09860694E+00  7.25038373E+00
  24   24   24     F    9   --   6.05719444E+01  9.29098683E+00 -2.09555485E+00  7.25291723E+00
  25   25   25     F    9   --   6.37881317E+01  9.23484524E+00 -2.06669892E+00  7.26577368E+00
  26   26   26     F    9   --   6.43524442E+01  9.27130380E+00 -2.04655800E+00  7.27418578E+00
  27   27   27     F    9   --   6.41206502E+01  9.29973013E+00 -1.97860820E+00  7.23513386E+00
  28   28   28     F    9   --   6.21599706E+01  9.21272160E+00 -1.97597904E+00  7.22920175E+00
  29   29   29     F    9   --   6.40801689E+01  9.23676625E+00 -1.96322506E+00  7.23680979E+00
  30   30   30     F    9   --   6.22175623E+01  9.28909350E+00 -1.97930184E+00  7.22981133E+00
  31   31   31     F    9   --   6.21095445E+01  9.24230658E+00 -2.12528236E+00  7.24591759E+00
  32   32   32     F    9   --   5.66580595E+01  9.21468476E+00 -2.14192741E+00  7.19042221E+00
  33   33   33     Cu   29  --   1.34982123E+02  2.84319129E+01  1.19260276E+00  1.07467190E+01
  34   34   34     Cu   29  --   1.35147225E+02  2.87649190E+01  1.18852263E+00  1.07466177E+01
  35   35   35     Cu   29  --   1.31828632E+02  2.78263093E+01  1.54187895E+00  1.07273938E+01
  36   36   36     Cu   29  --   1.29606050E+02  2.78566388E+01  1.51484521E+00  1.07335801E+01
  37   37   37     Cu   29  --   1.30783210E+02  3.65235079E+01  1.38289560E+00  1.07423685E+01
  38   38   38     Cu   29  --   1.31564218E+02  2.88888097E+01  1.43665704E+00  1.07405718E+01
  39   39   39     Cu   29  --   1.41759176E+02  2.77697443E+01  1.53933615E+00  1.07532346E+01
  40   40   40     Cu   29  --   1.37067220E+02  2.79104323E+01  1.44420354E+00  1.07283260E+01
  41   41   41     Zn   30  --   1.10963877E+02  2.84760335E+01  3.74828109E+00  1.15501173E+01
  42   42   42     Zn   30  --   1.10908626E+02  2.89670281E+01  3.74268191E+00  1.15504883E+01
  43   43   43     Zn   30  --   1.07594375E+02  2.82158208E+01  3.71945563E+00  1.15563194E+01
  44   44   44     Zn   30  --   1.09495700E+02  2.86390861E+01  3.71878616E+00  1.15441798E+01
  45   45   45     Zn   30  --   1.10824700E+02  2.89872500E+01  3.73182294E+00  1.15453992E+01
  46   46   46     Zn   30  --   1.10779686E+02  2.89907063E+01  3.73402628E+00  1.15464173E+01
  47   47   47     Zn   30  --   1.09885108E+02  3.08624228E+01  3.71088701E+00  1.15393391E+01
  48   48   48     Zn   30  --   1.21156783E+02  2.93306699E+01  3.39852121E+00  1.15293334E+01
  49   49   49     Cs   55  --   2.70969220E+02  5.30233562E+01  3.02727657E+00  8.72696926E+00
  50   50   50     Cs   55  --   2.58256340E+02  5.27759601E+01  3.22555153E+00  8.75562158E+00
  51   51   51     Cs   55  --   2.79719444E+02  5.34939575E+01  2.98714903E+00  8.71039400E+00
  52   52   52     Cs   55  --   2.77124159E+02  5.30383997E+01  2.98888198E+00  8.70966199E+00
  53   53   53     Cs   55  --   2.56482864E+02  5.29310563E+01  3.18798204E+00  8.75208403E+00
  54   54   54     Cs   55  --   2.74564043E+02  5.30513997E+01  2.95924504E+00  8.73501304E+00
  55   55   55     Cs   55  --   2.84730929E+02  5.27216345E+01  2.90444284E+00  8.69866661E+00
  56   56   56     Cs   55  --   2.77214559E+02  5.48431624E+01  3.02667058E+00  8.72137350E+00
------------------------------------------------------------------------------------------------
  Sum                            6.13008147E+03  1.18871172E+03  3.42066375E-10  4.79999997E+02
```

critic2 took 34.2 s, reading the grids included, with 16 threads (AMD EPYC).

| Element | Valence | Mean N | Hirshfeld charge (e) | Bader charge (e) |
| --- | --- | --- | --- | --- |
| Cs | 9 | 8.726 | +0.274 | +0.906 |
| Zn | 12 | 11.545 | +0.455 | +1.494 |
| Cu | 11 | 10.740 | +0.260 | +0.683 |
| F | 7 | 7.247 | -0.247 | -0.771 |

The nominal charges are oxidation states that were assumed with the composition, and not calculated, so they need not be this structure's. Against them the mean Bader charges are Cs +0.91 for +1 (91%), Zn +1.49 for +2 (75%), Cu +0.68 for +1 (68%) and F -0.77 for -1 (77%).

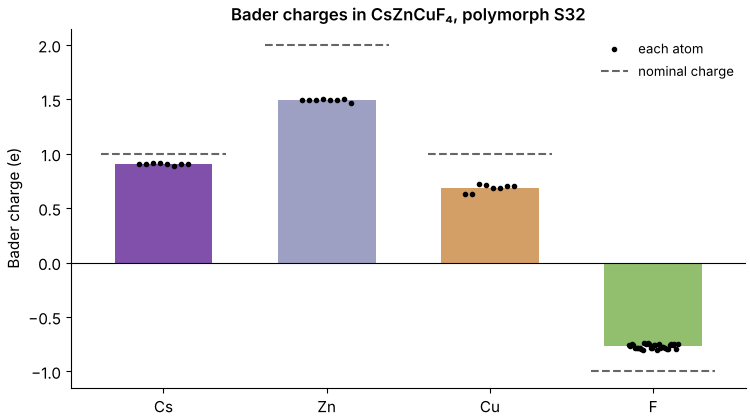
The Bader charge of each atom (dots) and each element's mean (bars), with the assumed nominal charges (dashed).

Neighbours are pairs with no third atom in the sphere that they span, and within 1.2 times either atom's nearest distance, with each distance scaled by the two covalent radii. A contact with under a fifth of the density of the densest one between the same elements is left out, as is one whose line dips twice. Along each pair's straight line the density of all electrons was interpolated, and its least value found. That lies close to the bond critical point of an unbent bond. It is low where closed shells touch, and higher where electrons are shared. Its place divides the distance into two radii.

| Pair | Distance (Å) | In the cell | Least density (e/Å³) | First radius (Å) | Second radius (Å) |
| --- | --- | --- | --- | --- | --- |
| Cu7–F17 | 1.797 | 1 | 0.799 | 0.88 | 0.92 |
| Cu1–F13 | 1.824 | 1 | 0.735 | 0.89 | 0.93 |
| Cu2–F11 | 1.824 | 1 | 0.734 | 0.89 | 0.93 |
| Cu1–F28 | 1.826 | 1 | 0.727 | 0.89 | 0.93 |
| Cu2–F30 | 1.827 | 1 | 0.725 | 0.90 | 0.93 |
| Cu8–F20 | 1.835 | 1 | 0.710 | 0.90 | 0.94 |
| Cu7–F32 | 1.841 | 1 | 0.690 | 0.90 | 0.94 |
| Cu8–F18 | 1.841 | 1 | 0.698 | 0.90 | 0.94 |
| Cu3–F3 | 1.849 | 1 | 0.686 | 0.91 | 0.94 |
| Cu5–F12 | 1.855 | 1 | 0.677 | 0.91 | 0.95 |
| Cu6–F14 | 1.857 | 1 | 0.672 | 0.91 | 0.95 |
| Cu3–F1 | 1.863 | 1 | 0.661 | 0.91 | 0.95 |
| Cu5–F29 | 1.867 | 1 | 0.653 | 0.91 | 0.95 |
| Cu6–F27 | 1.867 | 1 | 0.651 | 0.91 | 0.95 |
| Cu4–F4 | 1.872 | 1 | 0.650 | 0.92 | 0.95 |
| Cu4–F2 | 1.876 | 1 | 0.641 | 0.92 | 0.96 |
| Cu3–F16 | 2.236 | 1 | 0.276 | 1.12 | 1.12 |
| Cu4–F15 | 2.269 | 1 | 0.256 | 1.13 | 1.13 |
| Zn8–F19 | 1.909 | 1 | 0.617 | 0.94 | 0.97 |
| Zn3–F7 | 1.946 | 1 | 0.557 | 0.95 | 0.99 |
| Zn3–F6 | 1.946 | 1 | 0.558 | 0.95 | 0.99 |
| Zn4–F5 | 1.946 | 1 | 0.558 | 0.95 | 0.99 |
| Zn4–F8 | 1.946 | 1 | 0.556 | 0.95 | 0.99 |
| Zn7–F23 | 1.951 | 1 | 0.551 | 0.96 | 1.00 |
| Zn7–F22 | 1.951 | 1 | 0.550 | 0.96 | 1.00 |
| Zn8–F24 | 1.969 | 1 | 0.525 | 0.96 | 1.00 |
| Zn8–F21 | 1.974 | 1 | 0.519 | 0.97 | 1.01 |
| Zn1–F6 | 1.995 | 1 | 0.489 | 0.98 | 1.02 |
| Zn5–F22 | 1.998 | 1 | 0.485 | 0.98 | 1.02 |
| Zn2–F7 | 1.999 | 1 | 0.484 | 0.98 | 1.02 |
| Zn5–F24 | 2.000 | 1 | 0.484 | 0.98 | 1.02 |
| Zn6–F23 | 2.002 | 1 | 0.481 | 0.98 | 1.02 |
| Zn6–F21 | 2.003 | 1 | 0.480 | 0.98 | 1.02 |
| Zn1–F8 | 2.013 | 1 | 0.467 | 0.99 | 1.03 |
| Zn5–F25 | 2.015 | 1 | 0.473 | 0.99 | 1.03 |
| Zn2–F5 | 2.016 | 1 | 0.463 | 0.99 | 1.03 |
| Zn6–F25 | 2.018 | 1 | 0.470 | 0.99 | 1.03 |
| Zn3–F12 | 2.019 | 1 | 0.464 | 0.99 | 1.03 |
| Zn3–F14 | 2.020 | 1 | 0.463 | 0.99 | 1.03 |
| Zn8–F27 | 2.026 | 1 | 0.454 | 0.99 | 1.03 |
| Zn5–F26 | 2.028 | 1 | 0.459 | 0.99 | 1.03 |
| Zn1–F9 | 2.030 | 1 | 0.456 | 0.99 | 1.04 |
| Zn6–F26 | 2.030 | 1 | 0.458 | 0.99 | 1.04 |
| Zn2–F9 | 2.031 | 1 | 0.455 | 1.00 | 1.04 |
| Zn1–F10 | 2.033 | 1 | 0.452 | 1.00 | 1.04 |
| Zn8–F29 | 2.034 | 1 | 0.445 | 1.00 | 1.04 |
| Zn2–F10 | 2.035 | 1 | 0.450 | 1.00 | 1.04 |
| Zn6–F31 | 2.041 | 1 | 0.445 | 1.00 | 1.04 |
| Zn5–F31 | 2.047 | 1 | 0.439 | 1.00 | 1.04 |
| Zn2–F15 | 2.050 | 1 | 0.434 | 1.00 | 1.05 |
| Zn4–F3 | 2.053 | 1 | 0.424 | 1.01 | 1.05 |
| Zn1–F15 | 2.055 | 1 | 0.429 | 1.01 | 1.05 |
| Zn7–F20 | 2.059 | 1 | 0.416 | 1.01 | 1.05 |
| Zn2–F16 | 2.061 | 1 | 0.423 | 1.01 | 1.05 |
| Zn7–F28 | 2.061 | 1 | 0.415 | 1.01 | 1.05 |
| Zn7–F30 | 2.064 | 1 | 0.412 | 1.01 | 1.05 |
| Zn1–F16 | 2.066 | 1 | 0.417 | 1.01 | 1.05 |
| Zn4–F13 | 2.066 | 1 | 0.410 | 1.01 | 1.05 |
| Zn4–F11 | 2.069 | 1 | 0.408 | 1.01 | 1.06 |
| Zn3–F4 | 2.070 | 1 | 0.408 | 1.01 | 1.06 |
| Zn6–F32 | 2.106 | 1 | 0.371 | 1.03 | 1.07 |
| Zn5–F32 | 2.118 | 1 | 0.362 | 1.04 | 1.08 |
| Zn7–F18 | 2.132 | 1 | 0.348 | 1.04 | 1.09 |
| Zn4–F1 | 2.134 | 1 | 0.349 | 1.05 | 1.09 |
| Zn3–F2 | 2.174 | 1 | 0.317 | 1.09 | 1.09 |
| Cu4–Cu6 | 2.704 | 1 | 0.207 | 1.35 | 1.35 |
| Cu4–Cu5 | 2.709 | 1 | 0.206 | 1.35 | 1.35 |
| Cu5–Cu6 | 2.714 | 1 | 0.197 | 1.36 | 1.36 |
| Cu2–Cu3 | 2.842 | 1 | 0.156 | 1.39 | 1.45 |
| Cu1–Cu3 | 2.846 | 1 | 0.155 | 1.39 | 1.45 |
| Cu1–Cu2 | 2.920 | 1 | 0.130 | 1.46 | 1.46 |
| Cu2–Cu8 | 3.063 | 1 | 0.104 | 1.53 | 1.53 |
| Cs3–F10 | 2.793 | 1 | 0.155 | 1.56 | 1.23 |
| Cs4–F9 | 2.796 | 1 | 0.154 | 1.57 | 1.23 |
| Cs4–F6 | 2.827 | 1 | 0.143 | 1.58 | 1.24 |
| Cs3–F8 | 2.833 | 1 | 0.141 | 1.59 | 1.25 |
| Cs4–F7 | 2.836 | 1 | 0.141 | 1.59 | 1.25 |
| Cs3–F5 | 2.841 | 1 | 0.139 | 1.59 | 1.25 |
| Cs8–F25 | 2.860 | 1 | 0.133 | 1.60 | 1.26 |
| Cs2–F10 | 2.863 | 1 | 0.134 | 1.60 | 1.26 |
| Cs8–F22 | 2.870 | 1 | 0.130 | 1.61 | 1.26 |
| Cs8–F23 | 2.877 | 1 | 0.128 | 1.61 | 1.27 |
| Cs7–F26 | 2.878 | 1 | 0.128 | 1.61 | 1.27 |
| Cs6–F21 | 2.898 | 1 | 0.122 | 1.62 | 1.28 |
| Cs6–F24 | 2.905 | 1 | 0.120 | 1.63 | 1.28 |
| Cs5–F23 | 2.943 | 1 | 0.113 | 1.65 | 1.29 |
| Cs5–F1 | 2.944 | 1 | 0.111 | 1.65 | 1.30 |
| Cs6–F2 | 2.945 | 1 | 0.112 | 1.65 | 1.30 |
| Cs2–F18 | 2.946 | 1 | 0.111 | 1.65 | 1.30 |
| Cs5–F22 | 2.947 | 1 | 0.112 | 1.65 | 1.30 |
| Cs8–F19 | 2.952 | 1 | 0.108 | 1.65 | 1.30 |
| Cs7–F31 | 2.955 | 1 | 0.109 | 1.65 | 1.30 |
| Cs1–F14 | 2.962 | 1 | 0.104 | 1.66 | 1.30 |
| Cs1–F9 | 2.965 | 1 | 0.106 | 1.66 | 1.30 |
| Cs2–F5 | 2.973 | 1 | 0.106 | 1.66 | 1.31 |
| Cs2–F8 | 2.974 | 1 | 0.106 | 1.67 | 1.31 |
| Cs1–F12 | 2.976 | 1 | 0.101 | 1.67 | 1.31 |
| Cs7–F21 | 2.994 | 1 | 0.102 | 1.68 | 1.32 |
| Cs1–F7 | 3.001 | 1 | 0.099 | 1.68 | 1.32 |
| Cs2–F11 | 3.003 | 1 | 0.095 | 1.68 | 1.32 |
| Cs7–F24 | 3.004 | 1 | 0.100 | 1.68 | 1.32 |
| Cs2–F13 | 3.010 | 1 | 0.093 | 1.69 | 1.32 |
| Cs1–F6 | 3.011 | 1 | 0.097 | 1.69 | 1.32 |
| Cs5–F25 | 3.015 | 1 | 0.098 | 1.69 | 1.33 |
| Cs5–F30 | 3.020 | 1 | 0.091 | 1.69 | 1.33 |
| Cs5–F28 | 3.022 | 1 | 0.091 | 1.69 | 1.33 |
| Cs6–F26 | 3.037 | 1 | 0.093 | 1.70 | 1.34 |
| Cs7–F19 | 3.083 | 1 | 0.087 | 1.73 | 1.36 |
| Cs8–F32 | 3.086 | 1 | 0.079 | 1.73 | 1.36 |
| Cs6–F29 | 3.090 | 1 | 0.079 | 1.73 | 1.36 |
| Cs5–F18 | 3.096 | 1 | 0.083 | 1.73 | 1.36 |
| Cs6–F27 | 3.096 | 1 | 0.078 | 1.73 | 1.36 |
| Cs2–F1 | 3.099 | 1 | 0.083 | 1.74 | 1.36 |
| Cs3–F4 | 3.101 | 1 | 0.079 | 1.74 | 1.36 |
| Cs2–F1 | 3.102 | 1 | 0.083 | 1.74 | 1.36 |
| Cs5–F18 | 3.102 | 1 | 0.083 | 1.74 | 1.36 |
| Cs5–F13 | 3.108 | 1 | 0.081 | 1.74 | 1.37 |
| Cs1–F2 | 3.109 | 1 | 0.082 | 1.74 | 1.37 |
| Cs5–F11 | 3.110 | 1 | 0.081 | 1.74 | 1.37 |
| Cs1–F2 | 3.114 | 1 | 0.081 | 1.74 | 1.37 |
| Cs7–F19 | 3.117 | 1 | 0.081 | 1.75 | 1.37 |
| Cs2–F28 | 3.118 | 1 | 0.080 | 1.75 | 1.37 |
| Cs2–F30 | 3.122 | 1 | 0.079 | 1.75 | 1.37 |
| Cs6–F14 | 3.127 | 1 | 0.079 | 1.75 | 1.38 |
| Cs3–F15 | 3.141 | 1 | 0.074 | 1.76 | 1.38 |
| Cs8–F20 | 3.164 | 1 | 0.071 | 1.77 | 1.39 |
| Cs1–F27 | 3.167 | 1 | 0.072 | 1.77 | 1.39 |
| Cs1–F29 | 3.168 | 1 | 0.072 | 1.77 | 1.39 |
| Cs6–F12 | 3.169 | 1 | 0.073 | 1.77 | 1.39 |
| Cs4–F4 | 3.171 | 1 | 0.071 | 1.78 | 1.40 |
| Cs8–F20 | 3.172 | 1 | 0.070 | 1.78 | 1.40 |
| Cs4–F4 | 3.183 | 1 | 0.069 | 1.78 | 1.40 |
| Cs3–F3 | 3.237 | 1 | 0.061 | 1.81 | 1.42 |
| Cs3–F3 | 3.246 | 1 | 0.060 | 1.82 | 1.43 |
| Cs4–F16 | 3.260 | 1 | 0.058 | 1.83 | 1.43 |
| Cs4–F12 | 3.356 | 1 | 0.048 | 1.88 | 1.48 |
| Cs4–F3 | 3.358 | 1 | 0.047 | 1.88 | 1.48 |
| Cs8–F28 | 3.424 | 1 | 0.043 | 1.92 | 1.51 |
| Cs8–F30 | 3.433 | 1 | 0.042 | 1.92 | 1.51 |
| Cs4–F14 | 3.442 | 1 | 0.041 | 1.89 | 1.55 |
| Cs7–F20 | 3.457 | 1 | 0.037 | 1.94 | 1.52 |
| Cs7–F29 | 3.461 | 1 | 0.040 | 1.90 | 1.56 |
| Cs7–F27 | 3.507 | 1 | 0.037 | 1.93 | 1.58 |
| Cs6–Cu7 | 3.682 | 1 | 0.046 | 1.95 | 1.73 |
| Cs6–Cu7 | 3.703 | 1 | 0.045 | 1.96 | 1.74 |
| Cs3–Cs4 | 3.908 | 1 | 0.038 | 1.95 | 1.95 |
| Cs3–Cs4 | 3.949 | 1 | 0.035 | 1.97 | 1.97 |
| Cs1–Cs6 | 4.095 | 1 | 0.027 | 2.05 | 2.05 |
| Cs1–Cs6 | 4.138 | 1 | 0.025 | 2.07 | 2.07 |
| Cs7–Cs8 | 4.151 | 1 | 0.023 | 2.08 | 2.08 |
| Cs7–Cs8 | 4.214 | 1 | 0.020 | 2.11 | 2.11 |
| Cs2–Cs5 | 4.215 | 1 | 0.022 | 2.11 | 2.11 |
| Cs2–Cs5 | 4.217 | 1 | 0.022 | 2.11 | 2.11 |

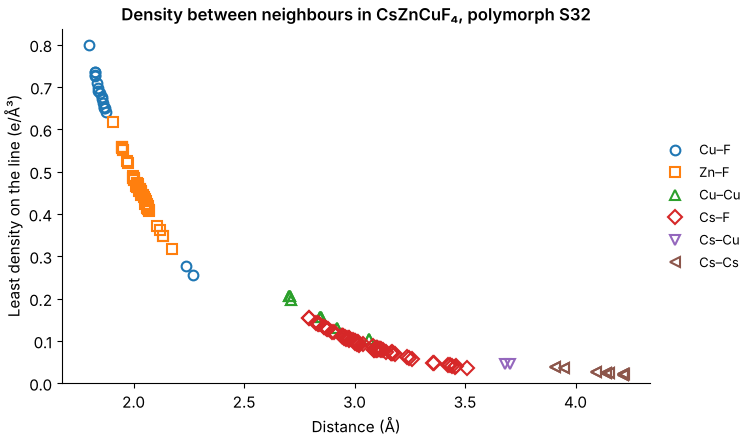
The least electron density on the straight line between each pair of neighbours, against their distance.

This is the density in e/Å³ along the densest contact of each pair of elements, against the share of the way from the first atom to the second.

| Share | Cu–F, 1.80 Å | Zn–F, 1.91 Å | Cu–Cu, 2.70 Å | Cs–F, 2.79 Å | Cs–Cu, 3.68 Å | Cs–Cs, 3.91 Å |
| --- | --- | --- | --- | --- | --- | --- |
| 0.15 | 43.1 | 45.6 | 17.4 | 23.1 | 6.82 | 5.13 |
| 0.20 | 24.5 | 22.4 | 5.75 | 6.45 | 2.04 | 1.72 |
| 0.25 | 11.7 | 9.63 | 2.05 | 2.44 | 1.06 | 0.891 |
| 0.30 | 5.28 | 4.14 | 0.888 | 1.38 | 0.563 | 0.446 |
| 0.35 | 2.48 | 1.91 | 0.469 | 0.865 | 0.282 | 0.21 |
| 0.40 | 1.32 | 1.02 | 0.295 | 0.528 | 0.139 | 0.098 |
| 0.45 | 0.889 | 0.688 | 0.226 | 0.317 | 0.0734 | 0.0506 |
| 0.50 | 0.8 | 0.619 | 0.207 | 0.2 | 0.0489 | 0.038 |
| 0.55 | 0.934 | 0.72 | 0.225 | 0.156 | 0.0477 | 0.051 |
| 0.60 | 1.28 | 1 | 0.293 | 0.179 | 0.0653 | 0.0986 |
| 0.65 | 1.9 | 1.53 | 0.466 | 0.288 | 0.111 | 0.211 |
| 0.70 | 2.92 | 2.45 | 0.888 | 0.553 | 0.209 | 0.447 |
| 0.75 | 4.56 | 3.98 | 2.06 | 1.18 | 0.475 | 0.892 |
| 0.80 | 7.01 | 6.42 | 5.76 | 2.56 | 1.36 | 1.71 |
| 0.85 | 10.2 | 9.76 | 17.5 | 5.51 | 5.25 | 5.13 |

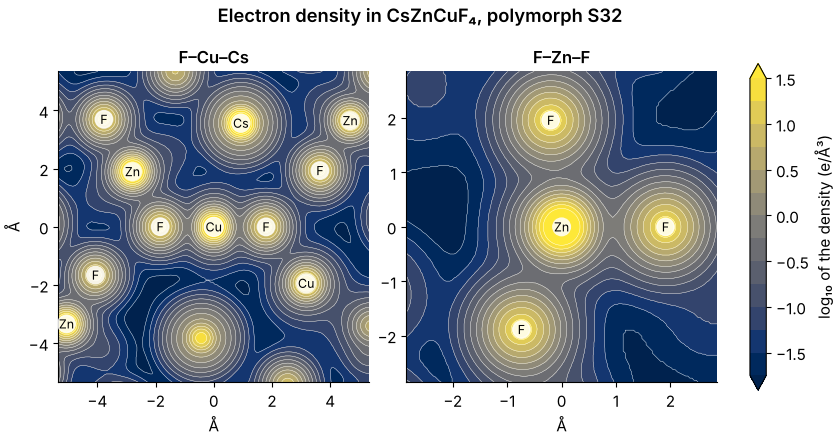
The density of all electrons in planes through F–Cu–Cs and F–Zn–F, with contours a quarter of a decade apart. Atoms within 0.35 Å of a plane are labelled.

The electron localisation function, ELF, is near 1 where electrons pair, 0.5 in a uniform gas, and near 0 between closed shells. It was found from the smooth valence orbitals on a grid of 40×48×126 points, so it is only qualitative near a nucleus, and means nothing inside the cores. These are its values along the same lines.

| Share | Cu–F | Zn–F | Cu–Cu | Cs–F | Cs–Cu | Cs–Cs |
| --- | --- | --- | --- | --- | --- | --- |
| 0.25 | 0.01 | 0.03 | 0.23 | 0.87 | 0.90 | 0.91 |
| 0.30 | 0.04 | 0.07 | 0.26 | 0.90 | 0.87 | 0.87 |
| 0.35 | 0.07 | 0.12 | 0.23 | 0.88 | 0.77 | 0.76 |
| 0.40 | 0.09 | 0.14 | 0.23 | 0.81 | 0.50 | 0.41 |
| 0.45 | 0.11 | 0.14 | 0.23 | 0.57 | 0.14 | 0.06 |
| 0.50 | 0.21 | 0.17 | 0.21 | 0.19 | 0.04 | 0.02 |
| 0.55 | 0.42 | 0.33 | 0.22 | 0.06 | 0.05 | 0.06 |
| 0.60 | 0.65 | 0.59 | 0.23 | 0.08 | 0.11 | 0.41 |
| 0.65 | 0.79 | 0.77 | 0.23 | 0.33 | 0.20 | 0.77 |
| 0.70 | 0.82 | 0.82 | 0.25 | 0.65 | 0.22 | 0.87 |
| 0.75 | 0.79 | 0.81 | 0.23 | 0.81 | 0.23 | 0.91 |

| Pair | Mean ELF where the density is least |
| --- | --- |
| Cu–F | 0.14 |
| Zn–F | 0.11 |
| Cu–Cu | 0.18 |
| Cs–F | 0.03 |
| Cs–Cu | 0.04 |
| Cs–Cs | 0.01 |

Its maxima above 0.6 that lie over 0.45 Å from every nucleus mark bonding pairs, lone pairs, or the closed outer shell of an anion or a cation. One this close to a heavy atom can lie inside its core. In a void with almost no density the function is unreliable. Those over 0.5 Å beyond the nearest atom's covalent radius aren't listed. This is the highest beside each site.

| Nearest site | ELF | Fractional position | Distance (Å) | Next nearest | Its distance (Å) |
| --- | --- | --- | --- | --- | --- |
| Cs4 | 0.92 | 0.225 0.146 0.167 | 0.89 | F7 | 2.17 |
| Cs8 | 0.92 | 0.350 0.021 0.698 | 0.89 | F19 | 2.55 |
| Cs1 | 0.91 | 0.250 0.438 0.095 | 0.91 | F6 | 2.29 |
| Cs7 | 0.91 | 0.725 0.854 0.825 | 0.89 | F24 | 2.28 |
| Cs3 | 0.91 | 0.750 0.896 0.333 | 0.91 | F5 | 2.24 |
| Cs6 | 0.91 | 0.725 0.542 0.913 | 0.84 | F24 | 2.32 |
| Cs5 | 0.91 | 0.225 0.479 0.595 | 0.91 | F23 | 2.24 |
| Cs2 | 0.91 | 0.700 0.562 0.397 | 0.86 | F8 | 2.18 |
| F32 | 0.86 | 0.225 0.292 0.762 | 0.52 | Cu7 | 2.10 |
| F17 | 0.86 | 0.250 0.208 0.968 | 0.55 | Cu7 | 2.08 |
| F27 | 0.86 | 0.950 0.729 0.952 | 0.58 | Cu6 | 2.21 |
| F28 | 0.86 | 0.425 0.271 0.548 | 0.56 | Cu1 | 2.10 |
| F29 | 0.86 | 0.525 0.729 0.952 | 0.58 | Cu5 | 2.20 |
| F30 | 0.86 | 0.025 0.292 0.532 | 0.54 | Cu2 | 2.06 |
| F1 | 0.85 | 0.200 0.458 0.452 | 0.55 | Cu3 | 2.09 |
| F13 | 0.85 | 0.525 0.771 0.460 | 0.53 | Cu1 | 2.10 |
| F11 | 0.85 | 0.925 0.792 0.452 | 0.57 | Cu2 | 2.05 |
| F14 | 0.85 | 0.025 0.250 0.040 | 0.57 | Cu6 | 2.12 |
| F20 | 0.85 | 0.700 0.021 0.667 | 0.55 | Cu8 | 2.03 |
| F3 | 0.85 | 0.175 0.021 0.333 | 0.55 | Cu3 | 2.05 |
| F12 | 0.85 | 0.425 0.208 0.056 | 0.56 | Cu5 | 2.05 |
| F18 | 0.85 | 0.675 0.583 0.548 | 0.57 | Cu8 | 2.12 |
| F16 | 0.85 | 0.225 0.292 0.278 | 0.56 | Zn2 | 2.26 |
| F2 | 0.85 | 0.700 0.562 0.048 | 0.52 | Cu4 | 2.12 |
| F4 | 0.85 | 0.775 0.000 0.175 | 0.53 | Cu4 | 2.12 |
| F21 | 0.85 | 0.925 0.625 0.849 | 0.57 | Zn6 | 2.25 |
| F25 | 0.85 | 0.225 0.729 0.722 | 0.56 | Zn6 | 2.18 |
| F6 | 0.85 | 0.425 0.354 0.159 | 0.56 | Zn3 | 2.19 |
| F24 | 0.85 | 0.550 0.646 0.841 | 0.55 | Zn5 | 2.18 |
| F7 | 0.85 | 0.050 0.354 0.159 | 0.56 | Zn3 | 2.20 |
| F23 | 0.85 | 0.050 0.354 0.659 | 0.55 | Zn7 | 2.24 |
| F8 | 0.85 | 0.550 0.708 0.333 | 0.55 | Zn4 | 2.21 |
| F31 | 0.85 | 0.725 0.750 0.730 | 0.57 | Zn5 | 2.23 |
| F5 | 0.85 | 0.925 0.708 0.333 | 0.56 | Zn4 | 2.22 |
| F22 | 0.85 | 0.425 0.375 0.651 | 0.55 | Zn7 | 2.16 |
| F26 | 0.85 | 0.725 0.312 0.770 | 0.54 | Zn5 | 2.14 |
| F10 | 0.85 | 0.725 0.312 0.286 | 0.55 | Zn1 | 2.20 |
| F15 | 0.85 | 0.725 0.729 0.222 | 0.51 | Zn1 | 2.17 |
| F9 | 0.85 | 0.250 0.708 0.214 | 0.53 | Zn1 | 2.12 |
| F19 | 0.85 | 0.175 0.979 0.802 | 0.55 | Zn8 | 2.20 |

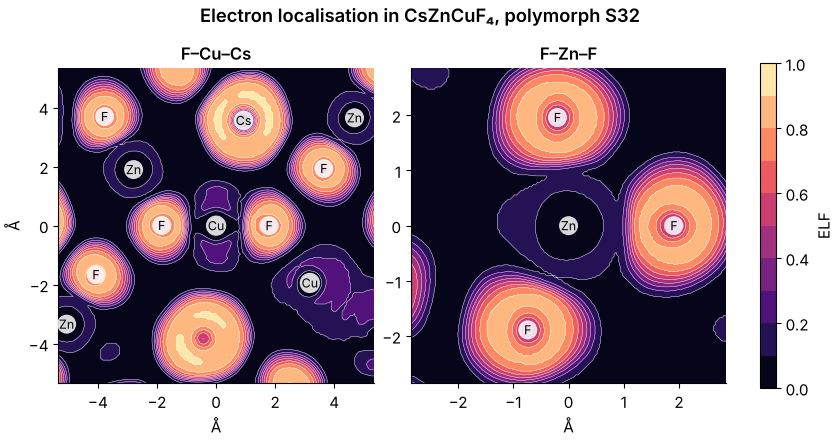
The electron localisation function of the valence electrons in planes through F–Cu–Cs and F–Zn–F. Atoms within 0.35 Å of a plane are labelled, and values inside their cores mean nothing. Any specks or ragged edges where the density is low are numerical noise.

VASP averages an electron's electrostatic energy in the smooth density over a small sphere round each nucleus. Between atoms of one element, a lower energy tends to bind the core electrons more tightly. It isn't a core level, which also feels exchange and correlation, and the true shape of the atom's own shells inside its sphere. So calculated core levels can split by more or less. These are VASP's values in eV, with the atoms in order of atomic number.

```
 average (electrostatic) potential at core
       1-120.0757       2-119.8323       3-120.1129       4-119.8291       5-119.6010
       6-119.5221       7-119.5253       8-119.6123       9-119.3241      10-119.3332
      11-120.4843      12-120.0439      13-120.4913      14-120.0653      15-119.3096
      16-119.3420      17-119.6122      18-120.2470      19-119.4179      20-120.3603
      21-119.7535      22-119.7917      23-119.7777      24-119.7698      25-119.6427
      26-119.5093      27-120.3460      28-120.5695      29-120.3215      30-120.5574
      31-119.7420      32-120.5230      33 -61.9158      34 -61.9165      35 -61.3484
      36 -61.1381      37 -61.2813      38 -61.2930      39 -60.8250      40 -61.4450
      41 -69.6333      42 -69.6340      43 -69.9491      44 -70.2302      45 -70.0207
      46 -70.0121      47 -70.4050      48 -70.4259      49 -75.0045      50 -74.8235
      51 -75.0437      52 -74.9942      53 -74.9981      54 -75.0891      55 -75.2787
      56 -75.1596
```

| Site | Energy at the core (eV) | Below the element's mean (eV) | Madelung potential of the Bader charges (V) | Of the nominal charges (V) |
| --- | --- | --- | --- | --- |
| Cs1 | -75.004 | -0.04 | -7.39 | -8.74 |
| Cs2 | -74.823 | -0.23 | -7.55 | -8.91 |
| Cs3 | -75.044 | -0.01 | -7.69 | -9.15 |
| Cs4 | -74.994 | -0.05 | -7.78 | -9.34 |
| Cs5 | -74.998 | -0.05 | -7.28 | -8.51 |
| Cs6 | -75.089 | +0.04 | -6.93 | -8.00 |
| Cs7 | -75.279 | +0.23 | -7.29 | -8.11 |
| Cs8 | -75.160 | +0.11 | -7.47 | -8.55 |
| Zn1 | -69.633 | -0.41 | -17.58 | -22.90 |
| Zn2 | -69.634 | -0.40 | -17.57 | -22.89 |
| Zn3 | -69.949 | -0.09 | -17.22 | -22.98 |
| Zn4 | -70.230 | +0.19 | -16.94 | -22.53 |
| Zn5 | -70.021 | -0.02 | -17.02 | -21.87 |
| Zn6 | -70.012 | -0.03 | -17.02 | -21.87 |
| Zn7 | -70.405 | +0.37 | -16.84 | -22.21 |
| Zn8 | -70.426 | +0.39 | -16.15 | -21.14 |
| Cu1 | -61.916 | +0.52 | -5.89 | -8.57 |
| Cu2 | -61.916 | +0.52 | -5.88 | -8.57 |
| Cu3 | -61.348 | -0.05 | -8.22 | -10.94 |
| Cu4 | -61.138 | -0.26 | -8.00 | -10.81 |
| Cu5 | -61.281 | -0.11 | -7.36 | -10.13 |
| Cu6 | -61.293 | -0.10 | -7.29 | -10.06 |
| Cu7 | -60.825 | -0.57 | -8.82 | -11.73 |
| Cu8 | -61.445 | +0.05 | -7.83 | -10.56 |
| F1 | -120.076 | +0.19 | +7.88 | +10.23 |
| F2 | -119.832 | -0.06 | +7.83 | +10.19 |
| F3 | -120.113 | +0.22 | +7.87 | +10.43 |
| F4 | -119.829 | -0.06 | +7.65 | +9.97 |
| F5 | -119.601 | -0.29 | +8.24 | +10.51 |
| F6 | -119.522 | -0.37 | +8.06 | +10.29 |
| F7 | -119.525 | -0.36 | +8.07 | +10.30 |
| F8 | -119.612 | -0.28 | +8.25 | +10.52 |
| F9 | -119.324 | -0.56 | +8.22 | +10.47 |
| F10 | -119.333 | -0.56 | +8.36 | +10.62 |
| F11 | -120.484 | +0.60 | +8.38 | +11.52 |
| F12 | -120.044 | +0.15 | +7.77 | +10.35 |
| F13 | -120.491 | +0.60 | +8.38 | +11.52 |
| F14 | -120.065 | +0.18 | +7.82 | +10.44 |
| F15 | -119.310 | -0.58 | +7.52 | +9.89 |
| F16 | -119.342 | -0.55 | +7.56 | +9.91 |
| F17 | -119.612 | -0.28 | +6.73 | +9.39 |
| F18 | -120.247 | +0.36 | +8.00 | +10.54 |
| F19 | -119.418 | -0.47 | +7.97 | +10.47 |
| F20 | -120.360 | +0.47 | +8.08 | +10.98 |
| F21 | -119.754 | -0.14 | +8.75 | +11.82 |
| F22 | -119.792 | -0.10 | +8.35 | +10.91 |
| F23 | -119.778 | -0.11 | +8.35 | +10.90 |
| F24 | -119.770 | -0.12 | +8.75 | +11.83 |
| F25 | -119.643 | -0.25 | +8.56 | +11.33 |
| F26 | -119.509 | -0.38 | +8.52 | +11.27 |
| F27 | -120.346 | +0.46 | +8.39 | +11.57 |
| F28 | -120.570 | +0.68 | +8.49 | +11.69 |
| F29 | -120.322 | +0.43 | +8.37 | +11.52 |
| F30 | -120.557 | +0.67 | +8.48 | +11.68 |
| F31 | -119.742 | -0.15 | +8.32 | +11.19 |
| F32 | -120.523 | +0.63 | +7.90 | +11.20 |

The Madelung potentials are Ewald sums over point charges at the other nuclei. A higher one binds electrons more tightly, but it leaves out the atom's own charge and the shapes of its neighbours, so it need not follow small shifts. Their energy, E = ½ Σ qV, is -4.45 eV per atom with the Bader charges and -7.62 with the nominal ones.

## Thermal expansion and heat capacity of polymorph S32

The phonons here are calculated in the learned interatomic potential that was used for the structure search.

A harmonic crystal doesn't expand. A real one does because its frequencies change with strain, so that straining it can lower the phonons' free energy at the cost of some elastic energy. Two routes are taken. The first expands to first order about the static structure, which gives every direction. The second finds the least of the free energy over several volumes, which also gives the bulk modulus against temperature, but it keeps the static shape of the cell at each volume. Neither includes the change of frequency that the phonons' own amplitudes bring.

### Polymorph S32

The structure (P1, 56 atoms) was taken from DFT and relaxed again in the learned potential, since phonons need a structure at rest in the forces that are used. Its volume went from 16.221 to 16.760 Å³ per atom, a change of 3.3%, and the furthest that an atom moved within the cell was 1.058 Å. The conventional cell is then a = 6.239, b = 7.281 and c = 20.665 Å, with α = 91.1°, β = 90.3° and γ = 89.9°.

The force constants come from moving each of the 56 atoms of the primitive cell by ±0.02 Å along three axes, in a supercell of 448 atoms whose shortest repeat is 19.2 Å. On a mesh of 10×8×4 wave vectors, which avoids Γ, the frequencies reach 18.83 THz and average 6.43 THz. The lowest is 0.09 THz, so none on this mesh is imaginary.

The softest interpolated modes were calculated again in supercells that hold their wave vectors, which are given in the conventional cell's reciprocal axes.

| q | Atoms in the supercell | Lowest mode as interpolated (THz) | Calculated directly (THz) |
| --- | --- | --- | --- |
| (0, 1/9, 1/9) | 504 | 0.10i | 0.15 |
| (0, −1/6, −1/6) | 336 | 0.13i | 0.22 |

The mesh's modes are spread as follows, per atom of the crystal. Each mode is divided among the elements by their shares of its kinetic energy.

| Frequency (THz) | All | F | Cu | Zn | Cs |
| --- | --- | --- | --- | --- | --- |
| 0.00 to 0.63 | 0.0119 | 0.0029 | 0.0020 | 0.0022 | 0.0048 |
| 0.63 to 1.26 | 0.1333 | 0.0240 | 0.0200 | 0.0112 | 0.0782 |
| 1.26 to 1.88 | 0.2539 | 0.0503 | 0.0683 | 0.0172 | 0.1180 |
| 1.88 to 2.51 | 0.3189 | 0.0539 | 0.0983 | 0.0228 | 0.1439 |
| 2.51 to 3.14 | 0.2070 | 0.0643 | 0.0681 | 0.0269 | 0.0478 |
| 3.14 to 3.77 | 0.1817 | 0.0806 | 0.0462 | 0.0395 | 0.0154 |
| 3.77 to 4.39 | 0.1780 | 0.0821 | 0.0304 | 0.0553 | 0.0102 |
| 4.39 to 5.02 | 0.1408 | 0.0876 | 0.0124 | 0.0363 | 0.0046 |
| 5.02 to 5.65 | 0.1603 | 0.1100 | 0.0119 | 0.0361 | 0.0023 |
| 5.65 to 6.28 | 0.1492 | 0.1178 | 0.0084 | 0.0219 | 0.0012 |
| 6.28 to 6.90 | 0.1273 | 0.1018 | 0.0043 | 0.0206 | 0.0006 |
| 6.90 to 7.53 | 0.1340 | 0.1052 | 0.0034 | 0.0250 | 0.0004 |
| 7.53 to 8.16 | 0.1170 | 0.0982 | 0.0024 | 0.0160 | 0.0004 |
| 8.16 to 8.79 | 0.0907 | 0.0773 | 0.0013 | 0.0119 | 0.0002 |
| 8.79 to 9.41 | 0.0967 | 0.0775 | 0.0015 | 0.0175 | 0.0001 |
| 9.41 to 10.04 | 0.1015 | 0.0756 | 0.0019 | 0.0239 | 0.0001 |
| 10.04 to 10.67 | 0.0792 | 0.0612 | 0.0012 | 0.0167 | 0.0002 |
| 10.67 to 11.30 | 0.0523 | 0.0457 | 0.0003 | 0.0063 | 0.0001 |
| 11.30 to 11.92 | 0.0198 | 0.0170 | 0.0001 | 0.0027 | 0.0000 |
| 11.92 to 12.55 | 0.0018 | 0.0016 | 0.0000 | 0.0002 | 0.0000 |
| 12.55 to 13.18 | 0.0605 | 0.0552 | 0.0008 | 0.0045 | 0.0000 |
| 13.18 to 13.81 | 0.0627 | 0.0585 | 0.0008 | 0.0034 | 0.0000 |
| 13.81 to 14.43 | 0.0584 | 0.0527 | 0.0011 | 0.0045 | 0.0000 |
| 14.43 to 15.06 | 0.0689 | 0.0630 | 0.0016 | 0.0042 | 0.0000 |
| 15.06 to 15.69 | 0.0469 | 0.0409 | 0.0047 | 0.0012 | 0.0000 |
| 15.69 to 16.32 | 0.0350 | 0.0279 | 0.0068 | 0.0003 | 0.0000 |
| 16.32 to 16.95 | 0.0212 | 0.0165 | 0.0045 | 0.0001 | 0.0000 |
| 16.95 to 17.57 | 0.0375 | 0.0268 | 0.0106 | 0.0001 | 0.0000 |
| 17.57 to 18.20 | 0.0339 | 0.0241 | 0.0097 | 0.0001 | 0.0000 |
| 18.20 to 18.83 | 0.0196 | 0.0141 | 0.0055 | 0.0001 | 0.0000 |

#### Heat capacity and entropy

With x = hν/kT, a mode adds k·x²eˣ/(eˣ − 1)² to the heat capacity, k[x/(eˣ − 1) − ln(1 − e⁻ˣ)] to the entropy, and hν/2 + kT ln(1 − e⁻ˣ) to the free energy. These are averaged over the mesh, and given per atom. The mean square frequency is 62.15 THz², which corresponds to a Debye temperature of (h/k)·√(5⟨ν²⟩/3) = 488 K.

| T (K) | Free energy (meV) | Energy (meV) | Entropy (k) | Cv (k) | Cv (J/(g K)) |
| --- | --- | --- | --- | --- | --- |
| 0 | 39.92 | 39.92 | 0.0000 | 0.0000 | 0.0000 |
| 30 | 39.72 | 40.36 | 0.2485 | 0.4870 | 0.0839 |
| 40 | 39.43 | 40.88 | 0.4201 | 0.7133 | 0.1229 |
| 50 | 38.99 | 41.58 | 0.6016 | 0.9168 | 0.1580 |
| 75 | 37.20 | 44.04 | 1.0571 | 1.3399 | 0.2308 |
| 100 | 34.46 | 47.29 | 1.4891 | 1.6650 | 0.2868 |
| 125 | 30.81 | 51.16 | 1.8888 | 1.9162 | 0.3301 |
| 150 | 26.34 | 55.50 | 2.2562 | 2.1117 | 0.3638 |
| 200 | 15.18 | 65.24 | 2.9043 | 2.3855 | 0.4110 |
| 250 | 1.45 | 75.92 | 3.4566 | 2.5580 | 0.4407 |
| 300 | −14.49 | 87.20 | 3.9336 | 2.6704 | 0.4601 |
| 350 | −32.36 | 98.88 | 4.3513 | 2.7464 | 0.4732 |
| 400 | −51.92 | 110.83 | 4.7217 | 2.7997 | 0.4823 |
| 450 | −73.00 | 122.98 | 5.0538 | 2.8382 | 0.4890 |
| 500 | −95.43 | 135.27 | 5.3544 | 2.8668 | 0.4939 |
| 600 | −143.90 | 160.16 | 5.8808 | 2.9054 | 0.5006 |
| 700 | −196.56 | 185.31 | 6.3306 | 2.9296 | 0.5047 |
| 800 | −252.84 | 210.63 | 6.7229 | 2.9456 | 0.5075 |
| 900 | −312.30 | 236.06 | 7.0705 | 2.9567 | 0.5094 |
| 1000 | −374.60 | 261.58 | 7.3825 | 2.9648 | 0.5108 |

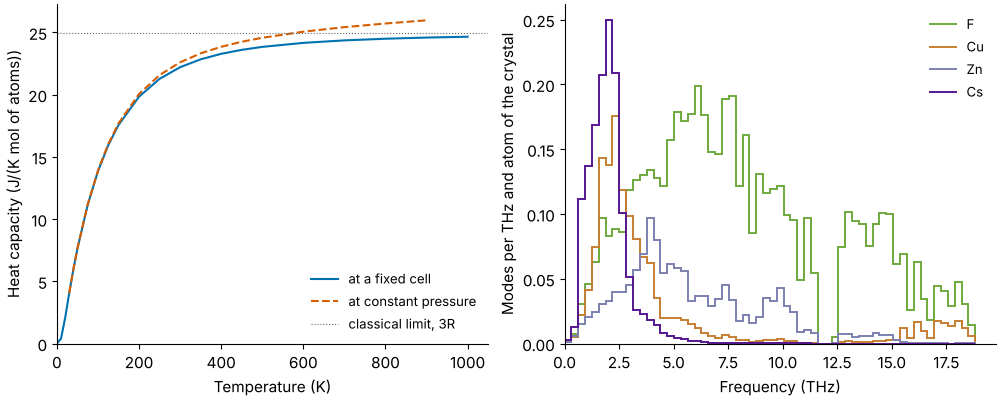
The lattice's heat capacity in S32 (left), and the density of the phonons from which it comes, divided among the elements by their shares of each mode's kinetic energy (right). The curve at constant pressure ends before the strain from warming passes 1.7% in the mean or 3% in one direction.

#### Stiffness

The cell was strained by ±0.6% in each of the six Voigt directions, with shears as engineering strains, and its atoms were relaxed each time. x, y and z are the Cartesian axes in which the conventional cell's unit vectors are a = (−1.000, 0.000, 0.000), b = (−0.002, −1.000, 0.000), c = (0.005, 0.019, 1.000). Stresses are in GPa, and positive in tension.

| Strain | xx | yy | zz | yz | xz | xy | Energy (meV/atom) | Largest shift (Å) |
| --- | --- | --- | --- | --- | --- | --- | --- | --- |
| +xx | 0.332 | 0.136 | 0.132 | 0.019 | −0.004 | −0.003 | 0.106 | 0.018 |
| −xx | −0.344 | −0.139 | −0.135 | −0.017 | 0.004 | 0.003 | 0.109 | 0.017 |
| +yy | 0.136 | 0.472 | 0.196 | 0.087 | −0.002 | 0.002 | 0.151 | 0.025 |
| −yy | −0.140 | −0.484 | −0.206 | −0.087 | 0.002 | −0.001 | 0.153 | 0.027 |
| +zz | 0.131 | 0.197 | 0.366 | 0.088 | 0.011 | −0.002 | 0.118 | 0.034 |
| −zz | −0.136 | −0.205 | −0.383 | −0.089 | −0.012 | 0.003 | 0.121 | 0.035 |
| +yz | 0.018 | 0.087 | 0.089 | 0.122 | −0.002 | 0.001 | 0.040 | 0.027 |
| −yz | −0.018 | −0.087 | −0.088 | −0.119 | 0.003 | 0.000 | 0.039 | 0.029 |
| +xz | −0.003 | −0.002 | 0.011 | −0.002 | 0.069 | 0.013 | 0.021 | 0.016 |
| −xz | 0.004 | 0.003 | −0.010 | 0.002 | −0.068 | −0.012 | 0.021 | 0.016 |
| +xy | −0.003 | 0.004 | −0.002 | 0.000 | 0.012 | 0.028 | 0.010 | 0.024 |
| −xy | 0.004 | 0.000 | 0.003 | 0.000 | −0.013 | −0.027 | 0.010 | 0.025 |

Each column of the stiffness is the difference between two such stresses over 0.012. So C₁₁ = (0.332 − (−0.344))/0.012 = 56.3 GPa. Making the matrix symmetric and giving it the relaxed structure's symmetry changes no entry by more than 0.1 GPa.

| C (GPa) | xx | yy | zz | yz | xz | xy |
| --- | --- | --- | --- | --- | --- | --- |
| xx | 56.3 | 23.0 | 22.2 | 3.0 | −0.6 | −0.5 |
| yy | 23.0 | 79.7 | 33.5 | 14.5 | −0.4 | 0.3 |
| zz | 22.2 | 33.5 | 62.4 | 14.8 | 1.9 | −0.4 |
| yz | 3.0 | 14.5 | 14.8 | 20.1 | −0.4 | 0.1 |
| xz | −0.6 | −0.4 | 1.9 | −0.4 | 11.4 | 2.1 |
| xy | −0.5 | 0.3 | −0.4 | 0.1 | 2.1 | 4.5 |

Its least eigenvalue is 3.9 GPa, so it resists every strain. Its inverse is the compliance S, and one over the sum of S's upper left nine entries is the static bulk modulus under even pressure, 33.1 GPa.

#### Grüneisen parameters

The force constants were calculated again in each of the twelve strained cells. A mode with eigenvector e and angular frequency ω then has γᵢ = −⟨e|∂D/∂εᵢ|e⟩/(2ω²) = −∂ln ω/∂εᵢ, where D is the dynamical matrix, and its volume parameter is the mean of γ along x, y and z. The optical modes at Γ are these. Modes within 0.005 THz share their mean. No separate long-range electric term is added to the phonons, so the splitting of longitudinal from transverse optical modes is missing at Γ and rough near it.

| Mode | THz | Mostly | γ xx | γ yy | γ zz | γ volume |
| --- | --- | --- | --- | --- | --- | --- |
| 4 | 0.61 | Cs 44% | −2.16 | −0.72 | −1.30 | −1.39 |
| 5 | 0.71 | Cs 50% | −1.53 | 1.13 | 1.47 | 0.35 |
| 6 | 0.77 | Cs 45% | 1.08 | −0.50 | −2.76 | −0.72 |
| 7 | 0.91 | Cs 40% | 0.45 | 0.59 | 0.22 | 0.42 |
| 8 | 1.13 | Cs 77% | 0.12 | 1.18 | 0.81 | 0.70 |
| 9 | 1.14 | Cs 60% | 0.04 | 1.58 | 1.13 | 0.92 |
| 10 | 1.20 | Cs 50% | 1.38 | 1.01 | 0.27 | 0.89 |
| 11 | 1.34 | Cs 65% | 2.17 | 1.99 | 2.22 | 2.13 |
| 12 | 1.39 | Cs 50% | 0.03 | −0.43 | 0.23 | −0.06 |
| 13 | 1.44 | Cs 52% | 1.97 | 0.46 | 1.45 | 1.29 |
| 14 | 1.45 | Cs 63% | 2.12 | 0.75 | 1.33 | 1.40 |
| 15 | 1.55 | Cs 70% | 1.09 | 0.69 | 2.15 | 1.31 |
| 16 | 1.57 | Cs 55% | 1.85 | 0.85 | 1.72 | 1.47 |
| 17 | 1.60 | Cs 43% | 0.65 | 1.60 | 1.66 | 1.30 |
| 18 | 1.66 | Cu 39% | 0.40 | 0.10 | 2.26 | 0.92 |
| 19 | 1.73 | Cs 37% | 1.52 | 2.68 | 2.89 | 2.36 |
| 20 | 1.77 | Cs 42% | 0.70 | 1.61 | 2.03 | 1.45 |
| 21 | 1.78 | Cu 36% | 1.25 | 1.69 | 2.30 | 1.75 |
| 22 | 1.79 | Cu 38% | 0.75 | 1.15 | 1.33 | 1.08 |
| 23 | 1.88 | Cs 43% | 0.89 | 0.21 | 1.04 | 0.71 |
| 24 | 1.88 | Cs 33% | 1.06 | 1.01 | 2.17 | 1.41 |
| 25 | 1.92 | F 61% | 2.09 | 1.77 | 3.61 | 2.49 |
| 26 | 1.94 | Cu 41% | 0.89 | 0.75 | 2.04 | 1.23 |
| 27 | 1.98 | Cs 35% | 0.78 | 0.54 | 0.73 | 0.69 |
| 28 | 2.04 | Cs 64% | 0.88 | 0.71 | 2.09 | 1.23 |
| 29 | 2.06 | Cs 50% | 2.09 | 0.74 | 1.03 | 1.29 |
| 30 | 2.10 | Cs 58% | 0.88 | 0.89 | 2.50 | 1.42 |
| 31 | 2.13 | Cs 46% | 1.73 | 1.01 | 1.18 | 1.30 |
| 32 | 2.16 | Cs 69% | 1.40 | 0.61 | 2.20 | 1.40 |
| 33 | 2.19 | Cu 41% | 0.66 | 1.02 | 2.01 | 1.23 |
| 34 | 2.21 | Cu 42% | 0.82 | 0.60 | 1.37 | 0.93 |
| 35 | 2.27 | Cs 44% | 1.52 | 1.00 | 1.10 | 1.21 |
| 36 | 2.31 | Cs 41% | 1.06 | 1.39 | 2.72 | 1.73 |
| 37 | 2.34 | Cs 56% | 1.16 | 1.77 | 2.95 | 1.96 |
| 38 | 2.41 | Cs 51% | 1.90 | 1.65 | 2.44 | 2.00 |
| 39 | 2.48 | Cu 42% | 1.11 | 0.92 | 1.34 | 1.12 |
| 40 | 2.49 | Cs 49% | 1.50 | 1.55 | 1.54 | 1.53 |
| 41 | 2.52 | Cs 42% | 3.22 | 1.24 | 0.82 | 1.76 |
| 42 | 2.54 | Cu 46% | 1.12 | 0.95 | 1.14 | 1.07 |
| 43 | 2.57 | Cs 52% | 1.64 | 1.94 | 2.25 | 1.94 |
| 44 | 2.62 | Cs 42% | 3.35 | 1.09 | 0.97 | 1.80 |
| 45 | 2.64 | Cu 34% | 0.89 | 0.70 | 1.98 | 1.19 |
| 46 | 2.69 | Cs 44% | 3.42 | 0.99 | 0.86 | 1.76 |
| 47 | 2.73 | Cu 40% | 0.87 | 0.92 | 2.12 | 1.30 |
| 48 | 2.81 | Cu 38% | 1.18 | 0.73 | 2.04 | 1.32 |
| 49 | 2.82 | F 44% | 2.80 | 0.61 | 0.91 | 1.44 |
| 50 | 2.91 | F 35% | 0.48 | 0.33 | 1.11 | 0.64 |
| 51 | 3.05 | F 48% | 1.09 | 0.27 | 0.94 | 0.77 |
| 52 | 3.08 | F 44% | 1.72 | 0.32 | 0.57 | 0.87 |
| 53 | 3.12 | F 43% | 0.97 | 0.66 | 0.73 | 0.79 |
| 54 | 3.13 | F 37% | 0.64 | 1.01 | 1.20 | 0.95 |
| 55 | 3.16 | F 47% | 1.30 | 0.61 | 0.73 | 0.88 |
| 56 | 3.25 | F 44% | 0.98 | 0.28 | 0.82 | 0.69 |
| 57 | 3.30 | Cu 40% | 0.48 | 0.90 | 1.09 | 0.82 |
| 58 | 3.38 | Cu 40% | 0.59 | 0.80 | 1.30 | 0.90 |
| 59 | 3.46 | F 60% | 1.88 | 0.61 | 0.35 | 0.95 |
| 60 | 3.58 | F 50% | 1.52 | 1.40 | 1.33 | 1.42 |
| 61 | 3.59 | F 48% | 0.67 | 1.26 | 1.27 | 1.07 |
| 62 | 3.70 | F 48% | 0.08 | 0.58 | 1.13 | 0.60 |
| 63 | 3.81 | Zn 51% | 0.28 | 0.33 | 0.06 | 0.22 |
| 64 | 3.83 | F 49% | 0.49 | 0.48 | 0.71 | 0.56 |
| 65 | 3.92 | Zn 47% | 0.37 | 2.03 | 0.87 | 1.09 |
| 66 | 4.00 | Zn 48% | 0.61 | 0.17 | 0.21 | 0.33 |
| 67 | 4.08 | F 39% | 0.86 | 0.51 | 0.32 | 0.56 |
| 68 | 4.15 | F 40% | 0.66 | 2.03 | 0.65 | 1.11 |
| 69 | 4.20 | F 36% | 0.26 | 0.86 | 0.90 | 0.67 |
| 70 | 4.23 | F 56% | 0.63 | 1.50 | 0.96 | 1.03 |
| 71 | 4.27 | F 50% | 0.39 | 0.77 | 0.67 | 0.61 |
| 72 | 4.37 | F 48% | 0.71 | 0.85 | 1.09 | 0.88 |
| 73 | 4.39 | F 61% | 1.10 | 0.82 | 0.99 | 0.97 |
| 74 | 4.44 | F 51% | 1.14 | 0.65 | 0.54 | 0.78 |
| 75 | 4.48 | F 51% | 0.16 | 0.98 | 0.79 | 0.64 |
| 76 | 4.68 | F 51% | 0.26 | 1.08 | 0.69 | 0.68 |
| 77 | 4.79 | F 70% | 0.72 | 1.06 | 1.09 | 0.96 |
| 78 | 4.85 | F 70% | 0.36 | 0.68 | 0.52 | 0.52 |
| 79 | 4.97 | F 67% | 0.25 | 0.47 | 0.46 | 0.40 |
| 80 | 5.04 | F 79% | 0.70 | 0.57 | 0.64 | 0.63 |
| 81 | 5.08 | F 71% | 0.42 | 0.51 | 0.54 | 0.49 |
| 82 | 5.09 | F 67% | 0.15 | 0.22 | 0.54 | 0.30 |
| 83 | 5.17 | F 74% | 0.58 | 0.54 | 0.34 | 0.49 |
| 84 | 5.27 | F 77% | 0.89 | 1.25 | 0.39 | 0.84 |
| 85 | 5.31 | F 76% | 0.68 | 1.00 | 0.39 | 0.69 |
| 86 | 5.40 | F 71% | 0.67 | 1.16 | 0.68 | 0.84 |
| 87 | 5.43 | F 74% | 0.66 | 1.39 | 0.77 | 0.94 |
| 88 | 5.49 | F 69% | 0.52 | 1.00 | 0.52 | 0.68 |
| 89 | 5.58 | F 52% | 0.19 | 1.15 | 0.30 | 0.55 |
| 90 | 5.63 | F 68% | 0.41 | 1.23 | 0.66 | 0.77 |
| 91 | 5.86 | F 87% | 0.97 | 1.49 | 0.57 | 1.01 |
| 92 | 5.89 | F 82% | 0.36 | 0.99 | 0.99 | 0.78 |
| 93 | 5.93 | F 85% | 0.61 | 0.95 | 0.60 | 0.72 |
| 94 | 5.96 | F 90% | 1.46 | 0.05 | 0.21 | 0.57 |
| 95 | 6.02 | F 92% | 2.36 | 0.91 | 0.82 | 1.37 |
| 96 | 6.08 | F 88% | 1.48 | 0.88 | 0.87 | 1.08 |
| 97 | 6.11 | F 85% | 1.41 | 0.25 | 0.12 | 0.60 |
| 98 | 6.16 | F 79% | 0.31 | 0.88 | 0.88 | 0.69 |
| 99 | 6.17 | F 81% | 0.47 | 0.53 | 0.52 | 0.51 |
| 100 | 6.30 | F 90% | 1.09 | 0.85 | 1.09 | 1.01 |
| 101 | 6.33 | F 90% | 1.84 | 0.77 | 0.83 | 1.14 |
| 102 | 6.46 | F 82% | 0.59 | 0.74 | 0.86 | 0.73 |
| 103 | 6.60 | F 89% | 1.28 | 0.52 | 1.34 | 1.05 |
| 104 | 6.64 | F 87% | 1.05 | 0.98 | 1.39 | 1.14 |
| 105 | 6.87 | F 76% | 0.46 | 0.46 | 0.74 | 0.55 |
| 106 | 6.93 | F 86% | 0.50 | 0.87 | 0.54 | 0.64 |
| 107 | 6.98 | F 84% | 0.54 | 1.19 | 0.54 | 0.76 |
| 108 | 7.30 | F 75% | 1.46 | 1.11 | 0.50 | 1.03 |
| 109 | 7.41 | F 85% | 1.49 | 1.48 | 0.96 | 1.31 |
| 110 | 7.44 | F 83% | 0.95 | 0.59 | 1.11 | 0.88 |
| 111 | 7.47 | Zn 53% | 0.57 | 0.66 | 0.54 | 0.59 |
| 112 | 7.56 | F 77% | 0.60 | 1.03 | 1.46 | 1.03 |
| 113 | 7.65 | F 76% | 0.84 | 1.27 | 1.29 | 1.13 |
| 114 | 7.70 | F 72% | 0.84 | 1.17 | 0.71 | 0.91 |
| 115 | 7.74 | F 84% | 1.06 | 1.16 | 1.37 | 1.19 |
| 116 | 7.88 | F 96% | 0.82 | 0.96 | 0.81 | 0.86 |
| 117 | 7.93 | F 76% | 0.21 | 1.54 | 0.63 | 0.79 |
| 118 | 8.21 | F 84% | 0.59 | 1.34 | 0.65 | 0.86 |
| 119 | 8.30 | F 74% | 0.26 | 1.58 | 0.85 | 0.89 |
| 120 | 8.46 | F 80% | 0.25 | 2.32 | 1.03 | 1.20 |
| 121 | 8.51 | F 82% | 0.55 | 1.92 | 0.75 | 1.07 |
| 122 | 8.59 | F 73% | 1.75 | 0.69 | 0.50 | 0.98 |
| 123 | 8.67 | F 81% | 1.08 | 1.23 | 0.79 | 1.03 |
| 124 | 8.71 | F 67% | 1.89 | 0.48 | 0.65 | 1.01 |
| 125 | 8.84 | F 86% | 0.85 | 0.76 | 0.93 | 0.84 |
| 126 | 8.92 | F 88% | 0.38 | 1.59 | 1.01 | 0.99 |
| 127 | 9.00 | F 86% | 0.94 | 1.04 | 1.26 | 1.08 |
| 128 | 9.27 | F 65% | 0.83 | 1.65 | 1.60 | 1.36 |
| 129 | 9.31 | F 63% | 0.78 | 1.44 | 1.49 | 1.24 |
| 130 | 9.48 | F 83% | 2.24 | 0.83 | 0.38 | 1.15 |
| 131 | 9.56 | F 75% | 1.67 | 0.82 | 0.55 | 1.02 |
| 132 | 9.59 | F 87% | 1.50 | 0.71 | 0.78 | 1.00 |
| 133 | 9.72 | F 74% | 1.39 | 1.06 | 0.96 | 1.14 |
| 134 | 9.76 | F 72% | 1.12 | 0.79 | 1.35 | 1.09 |
| 135 | 9.98 | F 83% | 1.81 | 0.73 | 0.87 | 1.13 |
| 136 | 10.00 | F 80% | 1.01 | 0.67 | 1.25 | 0.98 |
| 137 | 10.10 | F 74% | 0.82 | 1.04 | 1.31 | 1.06 |
| 138 | 10.24 | F 87% | 2.14 | 0.81 | 0.53 | 1.16 |
| 139 | 10.43 | F 66% | 1.28 | 1.03 | 1.05 | 1.12 |
| 140 | 10.84 | F 89% | 1.24 | 1.06 | 0.30 | 0.87 |
| 141 | 11.06 | F 96% | 0.80 | 0.92 | 0.42 | 0.71 |
| 142 | 11.28 | F 86% | 1.19 | 1.00 | 0.25 | 0.81 |
| 143 | 11.37 | F 81% | 1.33 | 0.99 | −0.13 | 0.73 |
| 144 | 12.51 | F 90% | 0.54 | 1.44 | 1.56 | 1.18 |
| 145 | 12.72 | F 93% | 0.53 | 1.46 | 0.72 | 0.90 |
| 146 | 13.05 | F 89% | 0.47 | 1.38 | 1.23 | 1.03 |
| 147 | 13.10 | F 96% | 0.28 | 1.52 | 0.71 | 0.84 |
| 148 | 13.23 | F 92% | 0.35 | 1.09 | 0.85 | 0.76 |
| 149 | 13.35 | F 91% | 0.38 | 1.23 | 1.03 | 0.88 |
| 150 | 13.52 | F 95% | 0.41 | 0.87 | 0.91 | 0.73 |
| 151 | 13.97 | F 91% | 0.63 | 1.03 | 1.15 | 0.94 |
| 152 | 14.29 | F 92% | 0.41 | 0.93 | 1.05 | 0.80 |
| 153 | 14.48 | F 92% | 0.31 | 1.10 | 1.03 | 0.82 |
| 154 | 14.58 | F 96% | 0.42 | 1.16 | 1.03 | 0.87 |
| 155 | 14.69 | F 89% | 0.64 | 1.13 | 1.05 | 0.94 |
| 156 | 14.81 | F 91% | 0.51 | 0.88 | 0.81 | 0.73 |
| 157 | 15.01 | F 92% | 0.43 | 0.62 | 0.85 | 0.63 |
| 158 | 15.24 | F 92% | 0.73 | 0.88 | 1.08 | 0.90 |
| 159 | 15.66 | F 69% | 0.22 | 1.63 | 0.30 | 0.72 |
| 160 | 16.03 | F 72% | 0.20 | 1.94 | 0.52 | 0.89 |
| 161 | 16.16 | F 97% | 0.30 | 0.91 | 0.94 | 0.72 |
| 162 | 16.25 | F 70% | 0.23 | 1.84 | 0.60 | 0.89 |
| 163 | 16.33 | F 97% | 0.29 | 1.04 | 0.74 | 0.69 |
| 164 | 17.14 | F 69% | 0.35 | 0.97 | 0.67 | 0.66 |
| 165 | 17.38 | F 71% | 0.37 | −0.04 | 1.31 | 0.54 |
| 166 | 17.62 | F 66% | 0.27 | 1.05 | 0.74 | 0.69 |
| 167 | 18.12 | F 74% | 0.32 | 0.94 | 0.76 | 0.68 |
| 168 | 18.44 | F 71% | 0.27 | 0.91 | 0.59 | 0.59 |

Over the whole mesh, with the branches numbered by frequency at each wave vector:

| Branch | Range (THz) | Mean γ | Its standard deviation | Heat capacity at 300 K (k) | Mostly |
| --- | --- | --- | --- | --- | --- |
| 1 | 0.09 to 0.85 | −0.94 | 2.65 | 0.993 | Cs 54% |
| 2 | 0.25 to 0.91 | 0.13 | 1.02 | 0.999 | Cs 62% |
| 3 | 0.34 to 0.98 | 0.40 | 0.74 | 0.999 | Cs 62% |
| 4 | 0.56 to 1.09 | 0.72 | 0.65 | 0.998 | Cs 62% |
| 5 | 0.67 to 1.17 | 0.63 | 0.51 | 0.998 | Cs 54% |
| 6 | 0.80 to 1.26 | 0.65 | 0.54 | 0.998 | Cs 54% |
| 7 | 0.91 to 1.29 | 0.83 | 0.42 | 0.997 | Cs 55% |
| 8 | 1.04 to 1.33 | 0.84 | 0.37 | 0.997 | Cs 53% |
| 9 | 1.11 to 1.40 | 0.91 | 0.31 | 0.997 | Cs 56% |
| 10 | 1.18 to 1.45 | 1.13 | 0.38 | 0.996 | Cs 53% |
| 11 | 1.23 to 1.50 | 1.25 | 0.42 | 0.996 | Cs 51% |
| 12 | 1.34 to 1.54 | 1.29 | 0.36 | 0.996 | Cs 49% |
| 13 | 1.40 to 1.59 | 1.27 | 0.45 | 0.995 | Cs 48% |
| 14 | 1.46 to 1.62 | 1.37 | 0.53 | 0.995 | Cs 47% |
| 15 | 1.51 to 1.65 | 1.52 | 0.39 | 0.995 | Cs 46% |
| 16 | 1.57 to 1.70 | 1.61 | 0.36 | 0.994 | Cs 45% |
| 17 | 1.59 to 1.74 | 1.62 | 0.33 | 0.994 | Cs 46% |
| 18 | 1.64 to 1.79 | 1.70 | 0.44 | 0.994 | Cs 42% |
| 19 | 1.67 to 1.82 | 1.70 | 0.36 | 0.994 | Cs 41% |
| 20 | 1.73 to 1.83 | 1.55 | 0.33 | 0.993 | Cs 42% |
| 21 | 1.77 to 1.87 | 1.52 | 0.28 | 0.993 | Cs 45% |
| 22 | 1.79 to 1.90 | 1.55 | 0.35 | 0.993 | Cs 46% |
| 23 | 1.83 to 1.95 | 1.41 | 0.32 | 0.992 | Cs 47% |
| 24 | 1.87 to 1.97 | 1.52 | 0.29 | 0.992 | Cs 48% |
| 25 | 1.90 to 2.00 | 1.54 | 0.27 | 0.992 | Cs 48% |
| 26 | 1.95 to 2.05 | 1.49 | 0.25 | 0.991 | Cs 52% |
| 27 | 1.99 to 2.07 | 1.48 | 0.27 | 0.991 | Cs 51% |
| 28 | 2.03 to 2.14 | 1.49 | 0.26 | 0.991 | Cs 51% |
| 29 | 2.06 to 2.16 | 1.47 | 0.24 | 0.991 | Cs 50% |
| 30 | 2.09 to 2.18 | 1.50 | 0.21 | 0.990 | Cs 48% |
| 31 | 2.13 to 2.21 | 1.48 | 0.24 | 0.990 | Cs 48% |
| 32 | 2.15 to 2.24 | 1.43 | 0.23 | 0.990 | Cs 47% |
| 33 | 2.18 to 2.30 | 1.46 | 0.25 | 0.989 | Cs 47% |
| 34 | 2.20 to 2.33 | 1.46 | 0.22 | 0.989 | Cs 45% |
| 35 | 2.25 to 2.36 | 1.48 | 0.22 | 0.989 | Cs 43% |
| 36 | 2.27 to 2.38 | 1.48 | 0.25 | 0.988 | Cs 40% |
| 37 | 2.31 to 2.42 | 1.45 | 0.22 | 0.988 | Cs 37% |
| 38 | 2.33 to 2.46 | 1.49 | 0.21 | 0.988 | Cs 37% |
| 39 | 2.39 to 2.51 | 1.44 | 0.19 | 0.987 | Cu 36% |
| 40 | 2.41 to 2.54 | 1.43 | 0.17 | 0.987 | Cu 38% |
| 41 | 2.43 to 2.59 | 1.42 | 0.19 | 0.986 | Cu 36% |
| 42 | 2.48 to 2.64 | 1.34 | 0.18 | 0.986 | Cu 37% |
| 43 | 2.52 to 2.70 | 1.41 | 0.19 | 0.986 | Cu 35% |
| 44 | 2.59 to 2.76 | 1.29 | 0.23 | 0.985 | Cu 33% |
| 45 | 2.63 to 2.83 | 1.26 | 0.27 | 0.984 | Cu 32% |
| 46 | 2.68 to 2.90 | 1.15 | 0.24 | 0.984 | Cu 34% |
| 47 | 2.72 to 2.94 | 1.15 | 0.25 | 0.983 | Cu 33% |
| 48 | 2.79 to 3.00 | 1.14 | 0.20 | 0.982 | F 35% |
| 49 | 2.84 to 3.02 | 1.18 | 0.17 | 0.982 | F 37% |
| 50 | 2.91 to 3.14 | 1.12 | 0.16 | 0.981 | F 42% |
| 51 | 2.97 to 3.20 | 1.01 | 0.17 | 0.980 | F 40% |
| 52 | 3.03 to 3.26 | 1.03 | 0.14 | 0.979 | F 41% |
| 53 | 3.07 to 3.31 | 0.98 | 0.16 | 0.979 | F 42% |
| 54 | 3.13 to 3.39 | 0.90 | 0.16 | 0.978 | F 45% |
| 55 | 3.18 to 3.44 | 0.95 | 0.11 | 0.977 | F 44% |
| 56 | 3.23 to 3.50 | 0.90 | 0.12 | 0.976 | F 45% |
| 57 | 3.29 to 3.55 | 0.95 | 0.16 | 0.975 | F 44% |
| 58 | 3.37 to 3.59 | 0.94 | 0.15 | 0.975 | F 44% |
| 59 | 3.42 to 3.63 | 0.89 | 0.14 | 0.974 | F 46% |
| 60 | 3.53 to 3.69 | 0.95 | 0.20 | 0.972 | F 47% |
| 61 | 3.60 to 3.76 | 1.05 | 0.24 | 0.972 | F 45% |
| 62 | 3.68 to 3.81 | 0.81 | 0.16 | 0.971 | F 43% |
| 63 | 3.71 to 3.85 | 0.70 | 0.20 | 0.970 | F 39% |
| 64 | 3.76 to 3.90 | 0.76 | 0.14 | 0.969 | F 43% |
| 65 | 3.82 to 3.97 | 0.80 | 0.13 | 0.968 | F 43% |
| 66 | 3.86 to 4.04 | 0.73 | 0.16 | 0.967 | F 43% |
| 67 | 3.92 to 4.10 | 0.71 | 0.13 | 0.966 | F 44% |
| 68 | 3.99 to 4.19 | 0.72 | 0.15 | 0.965 | F 47% |
| 69 | 4.08 to 4.28 | 0.74 | 0.10 | 0.964 | F 49% |
| 70 | 4.14 to 4.31 | 0.72 | 0.11 | 0.963 | F 51% |
| 71 | 4.22 to 4.37 | 0.76 | 0.11 | 0.962 | F 50% |
| 72 | 4.27 to 4.46 | 0.74 | 0.17 | 0.960 | F 50% |
| 73 | 4.35 to 4.56 | 0.75 | 0.18 | 0.959 | F 54% |
| 74 | 4.43 to 4.63 | 0.87 | 0.14 | 0.957 | F 63% |
| 75 | 4.50 to 4.69 | 0.82 | 0.19 | 0.956 | F 64% |
| 76 | 4.64 to 4.77 | 0.78 | 0.10 | 0.954 | F 61% |
| 77 | 4.72 to 4.80 | 0.80 | 0.11 | 0.953 | F 64% |
| 78 | 4.78 to 4.88 | 0.71 | 0.11 | 0.952 | F 64% |
| 79 | 4.84 to 4.97 | 0.69 | 0.17 | 0.950 | F 65% |
| 80 | 4.91 to 5.07 | 0.64 | 0.12 | 0.948 | F 69% |
| 81 | 4.97 to 5.12 | 0.55 | 0.09 | 0.947 | F 66% |
| 82 | 5.06 to 5.25 | 0.56 | 0.16 | 0.945 | F 67% |
| 83 | 5.11 to 5.27 | 0.52 | 0.14 | 0.944 | F 68% |
| 84 | 5.20 to 5.33 | 0.65 | 0.24 | 0.943 | F 69% |
| 85 | 5.29 to 5.47 | 0.59 | 0.21 | 0.941 | F 69% |
| 86 | 5.36 to 5.55 | 0.58 | 0.20 | 0.940 | F 70% |
| 87 | 5.40 to 5.61 | 0.57 | 0.14 | 0.938 | F 71% |
| 88 | 5.48 to 5.66 | 0.55 | 0.09 | 0.936 | F 68% |
| 89 | 5.57 to 5.72 | 0.52 | 0.07 | 0.935 | F 67% |
| 90 | 5.61 to 5.84 | 0.66 | 0.16 | 0.933 | F 74% |
| 91 | 5.72 to 5.90 | 0.65 | 0.14 | 0.931 | F 79% |
| 92 | 5.81 to 5.94 | 0.78 | 0.13 | 0.930 | F 82% |
| 93 | 5.86 to 6.00 | 0.68 | 0.10 | 0.928 | F 81% |
| 94 | 5.95 to 6.06 | 0.77 | 0.20 | 0.927 | F 82% |
| 95 | 6.00 to 6.16 | 0.72 | 0.18 | 0.925 | F 80% |
| 96 | 6.06 to 6.24 | 0.76 | 0.21 | 0.923 | F 78% |
| 97 | 6.11 to 6.34 | 0.75 | 0.19 | 0.921 | F 77% |
| 98 | 6.15 to 6.40 | 0.88 | 0.16 | 0.919 | F 80% |
| 99 | 6.20 to 6.47 | 0.86 | 0.09 | 0.918 | F 79% |
| 100 | 6.31 to 6.53 | 0.88 | 0.16 | 0.916 | F 80% |
| 101 | 6.35 to 6.69 | 0.87 | 0.15 | 0.914 | F 79% |
| 102 | 6.47 to 6.79 | 0.81 | 0.15 | 0.911 | F 79% |
| 103 | 6.58 to 6.91 | 0.89 | 0.10 | 0.909 | F 82% |
| 104 | 6.61 to 6.97 | 0.89 | 0.09 | 0.906 | F 82% |
| 105 | 6.74 to 7.00 | 0.83 | 0.15 | 0.905 | F 79% |
| 106 | 6.95 to 7.10 | 0.85 | 0.14 | 0.901 | F 78% |
| 107 | 7.00 to 7.21 | 0.83 | 0.15 | 0.899 | F 78% |
| 108 | 7.12 to 7.31 | 0.86 | 0.12 | 0.896 | F 76% |
| 109 | 7.18 to 7.41 | 0.88 | 0.16 | 0.894 | F 74% |
| 110 | 7.28 to 7.46 | 0.96 | 0.07 | 0.891 | F 82% |
| 111 | 7.37 to 7.50 | 0.95 | 0.11 | 0.890 | F 81% |
| 112 | 7.42 to 7.63 | 1.05 | 0.07 | 0.888 | F 81% |
| 113 | 7.50 to 7.68 | 1.07 | 0.10 | 0.886 | F 82% |
| 114 | 7.57 to 7.74 | 1.03 | 0.08 | 0.884 | F 83% |
| 115 | 7.63 to 7.90 | 1.13 | 0.09 | 0.882 | F 84% |
| 116 | 7.69 to 7.96 | 1.05 | 0.11 | 0.879 | F 86% |
| 117 | 7.76 to 8.06 | 1.05 | 0.12 | 0.877 | F 85% |
| 118 | 7.85 to 8.21 | 1.18 | 0.08 | 0.873 | F 84% |
| 119 | 8.04 to 8.27 | 1.05 | 0.12 | 0.869 | F 86% |
| 120 | 8.11 to 8.46 | 1.07 | 0.16 | 0.866 | F 86% |
| 121 | 8.31 to 8.50 | 0.94 | 0.21 | 0.862 | F 86% |
| 122 | 8.35 to 8.59 | 1.05 | 0.07 | 0.860 | F 85% |
| 123 | 8.44 to 8.71 | 1.08 | 0.06 | 0.857 | F 84% |
| 124 | 8.69 to 8.98 | 1.01 | 0.13 | 0.849 | F 87% |
| 125 | 8.70 to 9.07 | 1.10 | 0.21 | 0.846 | F 85% |
| 126 | 8.89 to 9.12 | 1.03 | 0.14 | 0.843 | F 84% |
| 127 | 9.00 to 9.24 | 1.11 | 0.07 | 0.839 | F 79% |
| 128 | 9.14 to 9.42 | 1.14 | 0.14 | 0.834 | F 72% |
| 129 | 9.24 to 9.49 | 1.15 | 0.12 | 0.832 | F 74% |
| 130 | 9.36 to 9.66 | 1.09 | 0.18 | 0.827 | F 82% |
| 131 | 9.52 to 9.77 | 1.09 | 0.08 | 0.824 | F 75% |
| 132 | 9.60 to 9.81 | 1.11 | 0.09 | 0.821 | F 73% |
| 133 | 9.70 to 9.94 | 1.09 | 0.07 | 0.817 | F 73% |
| 134 | 9.76 to 10.04 | 1.11 | 0.07 | 0.813 | F 70% |
| 135 | 9.92 to 10.17 | 1.11 | 0.09 | 0.810 | F 72% |
| 136 | 10.00 to 10.46 | 0.96 | 0.08 | 0.804 | F 80% |
| 137 | 10.10 to 10.52 | 0.98 | 0.09 | 0.801 | F 80% |
| 138 | 10.20 to 10.57 | 0.92 | 0.12 | 0.798 | F 78% |
| 139 | 10.33 to 10.70 | 0.90 | 0.12 | 0.794 | F 75% |
| 140 | 10.66 to 10.84 | 0.95 | 0.06 | 0.785 | F 84% |
| 141 | 11.03 to 11.28 | 0.77 | 0.04 | 0.774 | F 92% |
| 142 | 11.09 to 11.40 | 0.80 | 0.02 | 0.768 | F 88% |
| 143 | 11.20 to 11.53 | 0.72 | 0.03 | 0.765 | F 85% |
| 144 | 12.51 to 12.78 | 0.99 | 0.14 | 0.719 | F 90% |
| 145 | 12.70 to 13.10 | 0.99 | 0.14 | 0.711 | F 91% |
| 146 | 12.89 to 13.21 | 0.85 | 0.13 | 0.704 | F 92% |
| 147 | 13.02 to 13.36 | 0.85 | 0.10 | 0.700 | F 93% |
| 148 | 13.15 to 13.52 | 0.84 | 0.07 | 0.693 | F 95% |
| 149 | 13.32 to 13.66 | 0.89 | 0.08 | 0.687 | F 93% |
| 150 | 13.53 to 13.86 | 0.90 | 0.06 | 0.679 | F 93% |
| 151 | 13.77 to 14.04 | 0.91 | 0.06 | 0.673 | F 91% |
| 152 | 13.96 to 14.30 | 0.87 | 0.07 | 0.665 | F 91% |
| 153 | 14.18 to 14.47 | 0.88 | 0.07 | 0.657 | F 90% |
| 154 | 14.31 to 14.61 | 0.81 | 0.08 | 0.651 | F 91% |
| 155 | 14.49 to 14.77 | 0.81 | 0.06 | 0.645 | F 93% |
| 156 | 14.67 to 14.90 | 0.75 | 0.08 | 0.640 | F 91% |
| 157 | 14.79 to 15.13 | 0.81 | 0.08 | 0.633 | F 91% |
| 158 | 14.89 to 15.40 | 0.77 | 0.05 | 0.628 | F 92% |
| 159 | 15.03 to 15.65 | 0.73 | 0.03 | 0.616 | F 84% |
| 160 | 15.50 to 15.97 | 0.75 | 0.04 | 0.608 | F 85% |
| 161 | 15.78 to 16.32 | 0.77 | 0.04 | 0.592 | F 82% |
| 162 | 16.07 to 16.45 | 0.81 | 0.07 | 0.585 | F 77% |
| 163 | 16.25 to 17.05 | 0.79 | 0.04 | 0.572 | F 78% |
| 164 | 17.15 to 17.25 | 0.58 | 0.05 | 0.551 | F 70% |
| 165 | 17.28 to 17.54 | 0.59 | 0.03 | 0.545 | F 72% |
| 166 | 17.62 to 17.97 | 0.69 | 0.05 | 0.530 | F 69% |
| 167 | 17.90 to 18.31 | 0.69 | 0.03 | 0.519 | F 73% |
| 168 | 18.09 to 18.83 | 0.61 | 0.01 | 0.507 | F 71% |

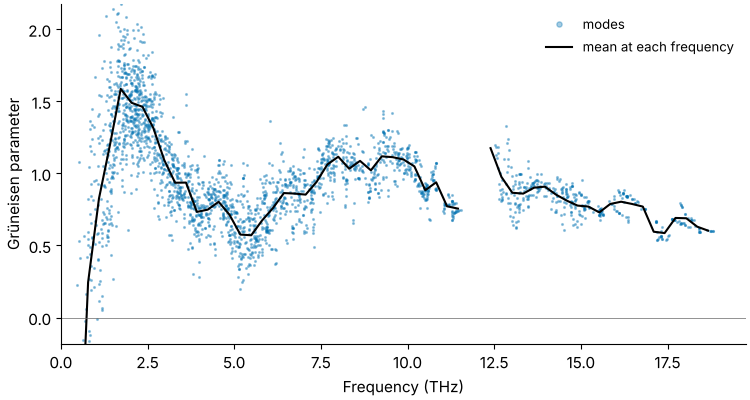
The volume Grüneisen parameters of 2,500 modes of S32 picked at random from the mesh, of which 26 lie outside the plot. A positive one softens as the crystal swells. Modes with a negative one hold 1.1% of the heat capacity at 300 K.

#### Expansion to first order

Warming at a fixed cell builds up a thermal pressure, positive in compression, whose slope with temperature is Σ c·γᵢ/V over the modes, where c is a mode's heat capacity. Letting the cell yield turns that into α = S·Σ c·γ/V. At 300 K, Cv = 2.6704 k per atom and V = 16.760 Å³ per atom, so Cv/V = 2.1999 MPa/K.

| Direction | γ, weighted by heat capacity | Thermal pressure's slope (MPa/K) | α (10⁻⁶/K) |
| --- | --- | --- | --- |
| xx | 1.012 | 2.227 | 26.95 |
| yy | 0.920 | 2.024 | 9.35 |
| zz | 1.018 | 2.239 | 22.45 |
| yz | 0.196 | 0.430 | −5.78 |
| xz | −0.007 | −0.016 | 0.91 |
| xy | −0.058 | −0.128 | −24.02 |

The first three add up to a volume coefficient of 58.8×10⁻⁶/K, and the shears are engineering strains. The tensor's principal values are 3.0, 22.5, 33.3×10⁻⁶/K. Zero-point motion alone swells the static cell by 0.86% in volume. The heat capacity at constant pressure adds T·V·α·C·α, which is 0.0473 k per atom at 300 K.

| T (K) | γ = αBV/Cv | α along a (10⁻⁶/K) | along b | along c | α volume | Volume over the static one (%) | Cp (J/(K mol of atoms)) |
| --- | --- | --- | --- | --- | --- | --- | --- |
| 30 | 0.961 | 7.35 | −1.29 | 5.61 | 11.64 | 0.870 | 4.051 |
| 40 | 0.995 | 10.06 | −0.90 | 8.49 | 17.65 | 0.884 | 5.937 |
| 50 | 0.994 | 12.22 | −0.30 | 10.71 | 22.66 | 0.905 | 7.635 |
| 75 | 0.969 | 16.28 | 1.50 | 14.40 | 32.28 | 0.974 | 11.173 |
| 100 | 0.949 | 19.25 | 3.22 | 16.71 | 39.31 | 1.064 | 13.905 |
| 125 | 0.935 | 21.43 | 4.66 | 18.28 | 44.53 | 1.169 | 16.028 |
| 150 | 0.923 | 23.04 | 5.83 | 19.41 | 48.45 | 1.285 | 17.693 |
| 200 | 0.905 | 25.08 | 7.51 | 20.89 | 53.66 | 1.542 | 20.053 |
| 250 | 0.893 | 26.25 | 8.59 | 21.78 | 56.78 | 1.819 | 21.574 |
| 300 | 0.885 | 26.95 | 9.30 | 22.34 | 58.75 | 2.108 | 22.596 |
| 350 | 0.879 | 27.40 | 9.78 | 22.71 | 60.05 | 2.405 | 23.315 |
| 400 | 0.876 | 27.71 | 10.12 | 22.96 | 60.95 | 2.708 | 23.843 |
| 450 | 0.873 | 27.92 | 10.37 | 23.15 | 61.59 | 3.014 | 24.247 |
| 500 | 0.871 | 28.08 | 10.55 | 23.29 | 62.06 | 3.323 | 24.568 |
| 600 | 0.868 | 28.29 | 10.79 | 23.47 | 62.69 | 3.947 | 25.055 |
| 700 | 0.866 | 28.42 | 10.95 | 23.58 | 63.09 | 4.576 | 25.419 |
| 800 | 0.865 | 28.50 | 11.05 | 23.66 | 63.35 | 5.209 | 25.715 |
| 900 | 0.864 | 28.56 | 11.12 | 23.71 | 63.53 | 5.843 | 25.968 |

Under 30 K the mesh is too coarse for the few modes that count. By 1000 K the strain from warming has passed 1.7% in the mean or 3% in one direction, and a theory of first order gives no value.

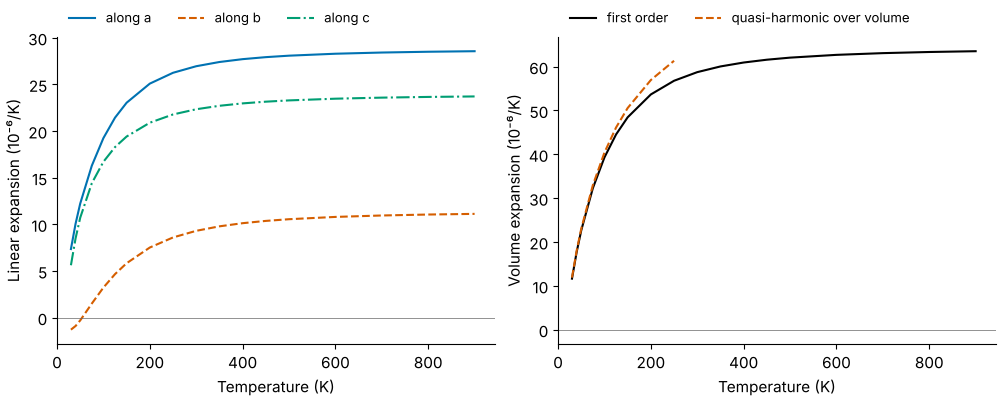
The coefficients of thermal expansion of S32, along the conventional cell's axes to first order (left) and of its volume (right). The first-order curves end before the strain from warming passes 1.7% in the mean or 3% in one direction. The quasi-harmonic curve ends where its least free energy leaves the volumes in the fit, or at 1,000 K.

#### The quasi-harmonic approximation over volume

At each of these volumes the cell's shape and the atoms were relaxed in the static potential, and the phonons were calculated again. Energies are in meV per atom, the static one being measured from the static minimum.

| Change (%) | Volume (Å³/atom) | Static energy | Static pressure (GPa) | Lowest mode (THz) | Mean (THz) | Phonons' free energy at 0 K | 300 K | 600 K | 900 K | In the fit |
| --- | --- | --- | --- | --- | --- | --- | --- | --- | --- | --- |
| −3.5 | 16.173 | 2.26 | 1.273 | 0.10 | 6.607 | 40.99 | −12.01 | −139.28 | −305.48 | yes |
| −2.0 | 16.424 | 0.72 | 0.697 | 0.05 | 6.531 | 40.51 | −13.11 | −141.33 | −308.50 | yes |
| −1.0 | 16.592 | 0.18 | 0.341 | 0.06 | 6.483 | 40.22 | −13.78 | −142.58 | −310.34 | yes |
| 0.0 | 16.760 | 0.00 | 0.000 | 0.08 | 6.435 | 39.92 | −14.49 | −143.90 | −312.30 | yes |
| 1.0 | 16.927 | 0.17 | −0.320 | 0.08 | 6.388 | 39.63 | −15.19 | −145.20 | −314.23 | yes |
| 2.0 | 17.095 | 0.67 | −0.622 | 0.06 | 6.342 | 39.34 | −15.94 | −146.61 | −316.31 | yes |
| 3.5 | 17.346 | 1.97 | −1.031 | 0.07i | 6.275 | 38.93 | −17.08 | −148.77 | −319.50 | no |
| 5.0 | 17.598 | 3.87 | −1.384 | 0.21i | 6.215 | 38.55 | −18.14 | −150.77 | −322.48 | no |
| 7.0 | 17.933 | 7.17 | −1.745 | 0.39i | 6.147 | 38.13 | −19.53 | −153.43 | −326.43 | no |
| 9.5 | 18.352 | 12.10 | −1.985 | 0.46i | 6.094 | 37.81 | −20.69 | −155.64 | −329.68 | no |

Modes that are imaginary or under 0.1 THz are left out of the sums, and take their entropy with them. So the fit uses the longest run of volumes round the static one in which a real lowest mode keeps a third of its frequency, the share that is left out changes by under 0.05%, the cell relaxed, and the results lie on smooth curves.

The static energy is fitted by a third-order Birch–Murnaghan curve, which gives the calculated pressures within 0.01 GPa, and the phonons' free energy by a parabola, which misses it at 300 K by at most 0.031 meV per atom. Their sum F is least at the equilibrium volume. There B = V·∂²F/∂V², α = (∂s/∂V)/B with s the entropy, and Cp = Cv + T·V·B·α².

| T (K) | Volume (Å³/atom) | B (GPa) | α volume (10⁻⁶/K) | The same to first order | Cp (J/(K mol of atoms)) |
| --- | --- | --- | --- | --- | --- |
| 0 | 16.9032 | 32.4 | 0.0 | 0.0 | 0.000 |
| 50 | 16.9111 | 32.3 | 23.0 | 22.7 | 7.700 |
| 75 | 16.9230 | 32.1 | 33.0 | 32.3 | 11.245 |
| 100 | 16.9387 | 31.9 | 40.4 | 39.3 | 13.980 |
| 125 | 16.9572 | 31.6 | 46.1 | 44.5 | 16.104 |
| 150 | 16.9777 | 31.4 | 50.6 | 48.4 | 17.766 |
| 200 | 17.0235 | 30.9 | 57.0 | 53.7 | 20.120 |
| 250 | 17.0740 | 30.4 | 61.3 | 56.8 | 21.635 |

By 300 K the least free energy has left the volumes in the fit, and no value is given.

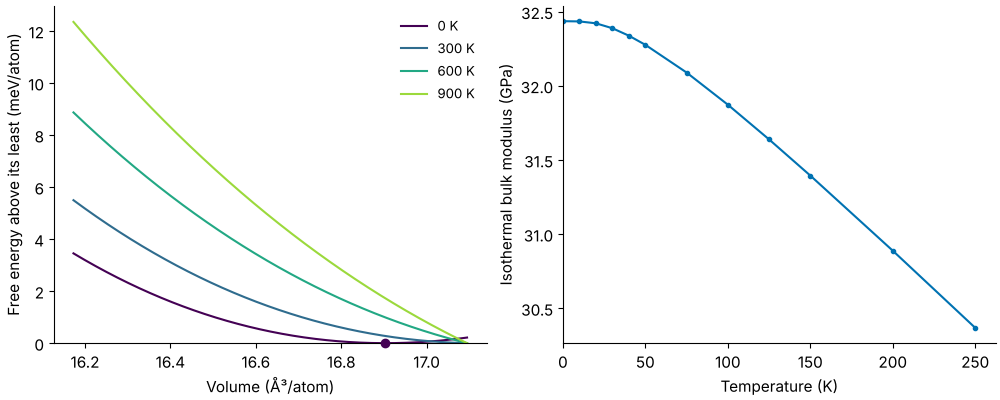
The fitted quasi-harmonic free energy of S32 against volume, each curve measured from its own lowest value, with a dot on each minimum that lies inside the range (left). The bulk modulus is the curvature at the minimum (right).

#### Error bars

The first-order calculation was repeated with a supercell of 224 atoms, a mesh of 8×6×2 and strains of ±1.0%. Its lowest mode is 0.22 THz. At 300 K the two runs give the following.

| Run | α along a (10⁻⁶/K) | along b | along c | α volume | γ = αBV/Cv | Static B (GPa) | Cp (J/(K mol of atoms)) | Entropy (J/(K mol of atoms)) |
| --- | --- | --- | --- | --- | --- | --- | --- | --- |
| Main | 26.95 | 9.30 | 22.34 | 58.75 | 0.88 | 33.13 | 22.60 | 32.71 |
| Repeated | 26.24 | 9.58 | 20.79 | 56.71 | 0.85 | 33.15 | 22.60 | 32.76 |

The route over volume ends at 250 K, so the two theories' difference there is carried to 300 K in proportion to the temperature.

| Value | Source | Arithmetic | Change |
| --- | --- | --- | --- |
| Volume expansion, first order (10⁻⁶/K) | supercell, mesh and strain | 56.71 − 58.75 | −2.04 |
| Volume expansion, first order (10⁻⁶/K) | the two theories | (61.34 − 56.78) × 300/250 | 5.47 |
| Grüneisen parameter, αBV/Cv | supercell, mesh and strain | 0.85 − 0.88 | −0.03 |
| Grüneisen parameter, αBV/Cv | the two theories | 5.47 × 0.0151, which is BV/Cv in 10⁶ K | 0.08 |
| Cp (J/(K mol of atoms)) | supercell, mesh and strain | 22.60 − 22.60 | 0.00 |
| Cp (J/(K mol of atoms)) | the expansion's bar | 2 × 5.84/58.75 × 0.39, which is Cp − Cv | 0.08 |
| Vibrational entropy (J/(K mol of atoms)) | supercell, mesh and strain | 32.76 − 32.71 | 0.05 |
| Static bulk modulus (GPa) | supercell, mesh and strain | 33.15 − 33.13 | 0.02 |

A value's bar is the root of the sum of the squares of its changes, and at least one in the last place that is printed.

### The polymorph's values

| At 300 K | Value | Error bar | The bar covers |
| --- | --- | --- | --- |
| Volume expansion, first order (10⁻⁶/K) | 58.8 | ±5.8 | supercell, mesh and strain; the two theories |
| Grüneisen parameter, αBV/Cv | 0.88 | ±0.09 | supercell, mesh and strain; the two theories |
| Cp (J/(K mol of atoms)) | 22.60 | ±0.08 | supercell, mesh and strain; the expansion's bar |
| Vibrational entropy (J/(K mol of atoms)) | 32.71 | ±0.05 | supercell, mesh and strain |
| Static bulk modulus (GPa) | 33.1 | ±0.1 | supercell, mesh and strain |
| Cp (J/(g K)) | 0.468 | ±0.002 | supercell, mesh and strain; the expansion's bar |
| Debye temperature of the hot limit, from the mean square frequency (K) | 488 | not calculated | nothing |

The linear expansion of S32 at 300 K, to first order and in 10⁻⁶/K, is:

| Run | Along a | Along b | Along c | Least principal value | Middle | Greatest |
| --- | --- | --- | --- | --- | --- | --- |
| Main | 26.9 | 9.3 | 22.3 | 3.0 | 22.5 | 33.3 |
| Repeated with other settings | 26.2 | 9.6 | 20.8 | 1.2 | 20.4 | 35.1 |

As a test, six supercells were drawn from the harmonic phonons' own distribution of displacements, with zero-point motion. This is the rms force that the harmonic constants miss in them, as a share of the whole, at the first of 100, 300 and 600 K where it passes 40%. A large share need not shift an element's mean frequency much.

| T (K) | All atoms of S32 | F | Cu | Zn | Cs |
| --- | --- | --- | --- | --- | --- |
| 300 | 37% | 38% | 35% | 35% | 44% |
| 600 | 57% | 58% | 63% | 48% | 61% |

No bar covers anharmonicity beyond the quasi-harmonic level or the functional's error. For these phonons DFT's structure of S32 was relaxed afresh in the learned potential, which changed it by 3.3% in volume and up to 1.06 Å in an atom's place. The phonons are those of the result, which can differ from the search's structure too. With the force constants interpolated between the supercell's own wave vectors, S32 has imaginary modes down to 0.13i THz, which are left out of any sum that meets them. At q = (0, −1/6, −1/6) in the conventional cell's reciprocal axes, interpolation gives 0.13i THz, and a supercell that holds that wave vector gives 0.22 THz. So that mode is an artefact of the interpolation. In S32 57% of the rms force at 600 K isn't harmonic, so its values at that temperature and above are rough. For Cs in S32 44% of the rms force isn't harmonic at 300 K, so that element's motion is rough from there. No separate long-range electric term is added to the phonons, so the splitting of longitudinal from transverse optical modes is missing at Γ and rough near it. Values above room temperature assume that the phase survives.

## Inelastic neutron scattering of polymorph S32

The phonons here are calculated in the learned interatomic potential that was used for the structure search.

A neutron that creates a phonon loses that phonon's energy, so the scattering at each momentum transfer Q maps the spectrum. For one mode of angular frequency ω and eigenvector e, the strength is |Σ b·exp(−Q·U·Q/2)·(Q·e)/√m|²·(n + 1)·ħ/(2ω). Σ runs over the primitive cell's N atoms, b is the natural element's coherent scattering length in pymatgen's table, U the atom's mean square displacement, m its mass and n the mode's occupation. The dynamical matrix is taken at Q with the atoms' positions in its phases, so e already holds the phase factor through which the atoms interfere. S(Q, E) is the sum of the strengths in an energy bin, averaged over the directions of Q, and divided by N and by the bin's width. Modes under 0.1 THz are left out.

### Polymorph S32

The phonons are the learned potential's, from a supercell of 448 atoms. In each of 40 shells of Q, 0.25 1/Å thick, 100 vectors were drawn at random. The table gives S(Q, E) in thousandths of fm² per meV and atom, averaged over ranges of Q in 1/Å. Empty rows are skipped. Below the optical modes the scattering comes from few of the vectors, and is the least sure. Warming fills the low modes, but its thermal factor also weakens every one-phonon line, so the warm spectrum can lie under the cold one at high energies.

| Energy (meV) | 20 K, Q 0 to 2 | 20 K, Q 2 to 4 | 20 K, Q 4 to 6 | 20 K, Q 6 to 8 | 20 K, Q 8 to 10 | 300 K, Q 2 to 10 |
| --- | --- | --- | --- | --- | --- | --- |
| 0.0 to 2.0 | 1.6 | 15.6 | 72.7 | 93.5 | 164.4 | 406.3 |
| 2.0 to 4.0 | 3.9 | 45.3 | 121.2 | 213.6 | 299.6 | 451.3 |
| 4.0 to 6.1 | 6.5 | 57.7 | 142.2 | 259.6 | 345.1 | 384.7 |
| 6.1 to 8.1 | 8.7 | 69.2 | 180.7 | 307.2 | 421.5 | 354.7 |
| 8.1 to 10.1 | 8.9 | 58.9 | 153.5 | 267.5 | 381.1 | 269.5 |
| 10.1 to 12.1 | 5.0 | 42.0 | 105.2 | 199.3 | 262.9 | 172.5 |
| 12.1 to 14.2 | 3.6 | 36.3 | 88.1 | 173.5 | 220.6 | 127.8 |
| 14.2 to 16.2 | 3.6 | 31.5 | 77.3 | 143.7 | 188.8 | 102.5 |
| 16.2 to 18.2 | 2.9 | 26.7 | 62.8 | 119.0 | 157.6 | 80.8 |
| 18.2 to 20.2 | 2.4 | 22.4 | 56.2 | 101.9 | 137.4 | 64.2 |
| 20.2 to 22.3 | 2.0 | 22.4 | 55.5 | 98.7 | 128.6 | 57.2 |
| 22.3 to 24.3 | 2.0 | 22.7 | 49.5 | 93.6 | 129.4 | 50.7 |
| 24.3 to 26.3 | 2.2 | 22.4 | 51.1 | 92.2 | 129.6 | 51.2 |
| 26.3 to 28.3 | 1.9 | 16.7 | 39.5 | 70.0 | 95.8 | 37.4 |
| 28.3 to 30.4 | 1.8 | 13.4 | 34.4 | 61.1 | 84.8 | 32.4 |
| 30.4 to 32.4 | 2.2 | 17.0 | 44.6 | 75.1 | 109.4 | 40.6 |
| 32.4 to 34.4 | 1.6 | 10.8 | 27.0 | 45.0 | 60.8 | 24.1 |
| 34.4 to 36.4 | 1.4 | 8.1 | 22.5 | 36.1 | 53.2 | 20.4 |
| 36.4 to 38.5 | 1.8 | 9.1 | 23.3 | 36.9 | 55.3 | 18.7 |
| 38.5 to 40.5 | 1.7 | 8.7 | 23.0 | 37.4 | 56.6 | 19.1 |
| 40.5 to 42.5 | 1.5 | 7.1 | 19.0 | 31.3 | 48.0 | 15.8 |
| 42.5 to 44.5 | 1.1 | 5.1 | 14.2 | 23.6 | 36.1 | 12.2 |
| 44.5 to 46.6 | 0.9 | 3.7 | 10.2 | 17.2 | 25.4 | 9.2 |
| 46.6 to 48.6 | 0.8 | 2.5 | 7.1 | 12.0 | 19.5 | 6.6 |
| 50.6 to 52.6 | 0.2 | 1.4 | 4.0 | 7.4 | 9.0 | 3.1 |
| 52.6 to 54.7 | 0.8 | 4.4 | 11.7 | 19.9 | 31.7 | 9.5 |
| 54.7 to 56.7 | 0.8 | 4.1 | 10.8 | 16.3 | 26.0 | 8.1 |
| 56.7 to 58.7 | 0.8 | 3.6 | 9.6 | 15.8 | 24.6 | 7.5 |
| 58.7 to 60.7 | 0.8 | 3.8 | 10.7 | 16.8 | 25.4 | 7.7 |
| 60.7 to 62.8 | 1.0 | 4.6 | 12.0 | 21.1 | 32.1 | 9.2 |
| 62.8 to 64.8 | 0.5 | 2.3 | 6.3 | 10.7 | 15.6 | 4.6 |
| 64.8 to 66.8 | 0.3 | 1.6 | 3.2 | 5.7 | 6.9 | 2.3 |
| 66.8 to 68.8 | 0.5 | 2.4 | 5.8 | 9.3 | 15.3 | 4.2 |
| 68.8 to 70.9 | 0.1 | 0.7 | 1.3 | 2.2 | 3.7 | 1.0 |
| 70.9 to 72.9 | 0.5 | 2.4 | 5.6 | 9.1 | 14.9 | 3.4 |
| 72.9 to 74.9 | 0.4 | 1.9 | 4.4 | 7.3 | 11.4 | 3.0 |
| 74.9 to 76.9 | 0.3 | 1.5 | 3.5 | 4.9 | 8.7 | 2.2 |
| 76.9 to 79.0 | 0.1 | 0.3 | 0.6 | 1.1 | 2.1 | 0.5 |

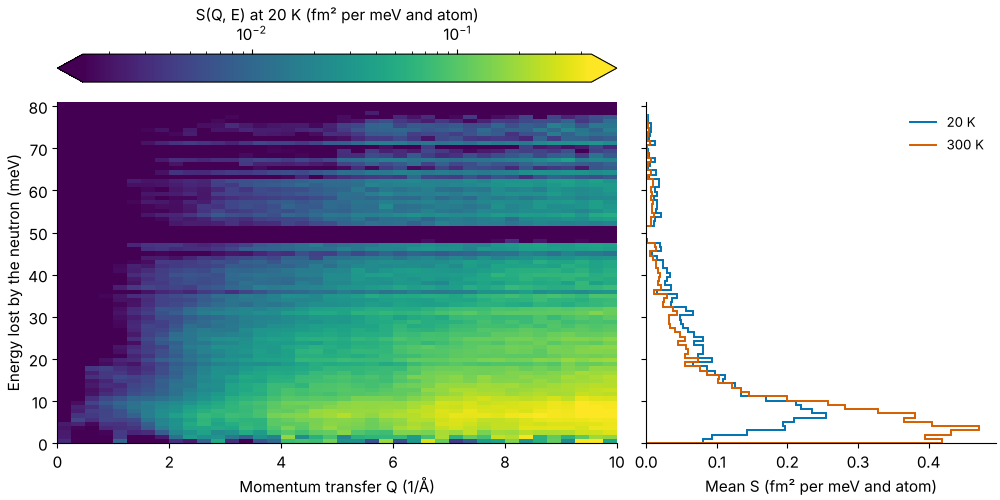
The coherent one-phonon scattering by a powder of S32 at 20 K (left, on a logarithmic scale), and its mean over Q from 2 to 10 1/Å at two temperatures (right). The speckle comes from sampling 100 vectors in each shell of Q.

These are the peaks of the mean spectrum at 20 K. A peak is a bin, 1.01 meV wide, that stands over three combined standard errors above the dip between it and any higher one. The search starts after the first bin that lies wholly above 0.1 THz, and at most the ten highest are listed.

| Energy (meV) | THz | S (fm² per meV and atom) | Standard error of S over ten batches of directions |
| --- | --- | --- | --- |
| 6.6 | 1.59 | 0.2542 | ±0.0036 |
| 19.7 | 4.77 | 0.0933 | ±0.0011 |
| 22.8 | 5.51 | 0.0803 | ±0.0010 |
| 24.8 | 6.00 | 0.0803 | ±0.0020 |
| 30.9 | 7.46 | 0.0663 | ±0.0011 |
| 34.9 | 8.44 | 0.0441 | ±0.0008 |
| 36.9 | 8.93 | 0.0354 | ±0.0006 |
| 40.0 | 9.67 | 0.0331 | ±0.0003 |
| 46.1 | 11.14 | 0.0202 | ±0.0006 |
| 54.2 | 13.09 | 0.0209 | ±0.0006 |

### Limits

As a test, six supercells were drawn from the harmonic phonons' own distribution of displacements, with zero-point motion. This is the rms force that the harmonic constants miss in them, as a share of the whole, at the first of 100, 300 and 600 K where it passes 40%. A large share need not shift an element's mean frequency much.

| T (K) | All atoms of S32 | F | Cu | Zn | Cs |
| --- | --- | --- | --- | --- | --- |
| 300 | 37% | 38% | 35% | 35% | 44% |
| 600 | 57% | 58% | 63% | 48% | 61% |

The bars cover the sampling alone. Incoherent scattering, absorption, scattering by several phonons and the modes' widths are left out, as is which Q and E an instrument can reach. For these phonons DFT's structure of S32 was relaxed afresh in the learned potential, which changed it by 3.3% in volume and up to 1.06 Å in an atom's place. The phonons are those of the result, which can differ from the search's structure too. With the force constants interpolated between the supercell's own wave vectors, S32 has imaginary modes down to 0.13i THz, which are left out of any sum that meets them. At q = (0, −1/6, −1/6) in the conventional cell's reciprocal axes, interpolation gives 0.13i THz, and a supercell that holds that wave vector gives 0.22 THz. So that mode is an artefact of the interpolation. In S32 57% of the rms force at 600 K isn't harmonic, so its values at that temperature and above are rough. For Cs in S32 44% of the rms force isn't harmonic at 300 K, so that element's motion is rough from there. No separate long-range electric term is added to the phonons, so the splitting of longitudinal from transverse optical modes is missing at Γ and rough near it.

## Powder patterns and thermal motion of polymorph S32

DFT here is VASP in r²SCAN+rVV10.

The phonons here are calculated in the learned interatomic potential that was used for the structure search.

A powder pattern is how a laboratory would recognise the phase. The lines' places follow from the cell by Bragg's law, λ = 2d sin θ, and their strengths from the structure factor F = Σ f·exp(−2π² g·U·g)·exp(2πi g·r), summed over the atoms. Here g is the reciprocal vector of length 1/d, r an atom's place, U its tensor of mean square displacements, and f its scattering strength. For X-rays f starts at the atomic number and falls with sin θ/λ, and for neutrons it's a fixed length, which doesn't grow with the atomic number. Both come from standard tables for neutral, natural atoms. The wavelength is set to λ = 1.5406 Å (copper Kα₁) throughout.

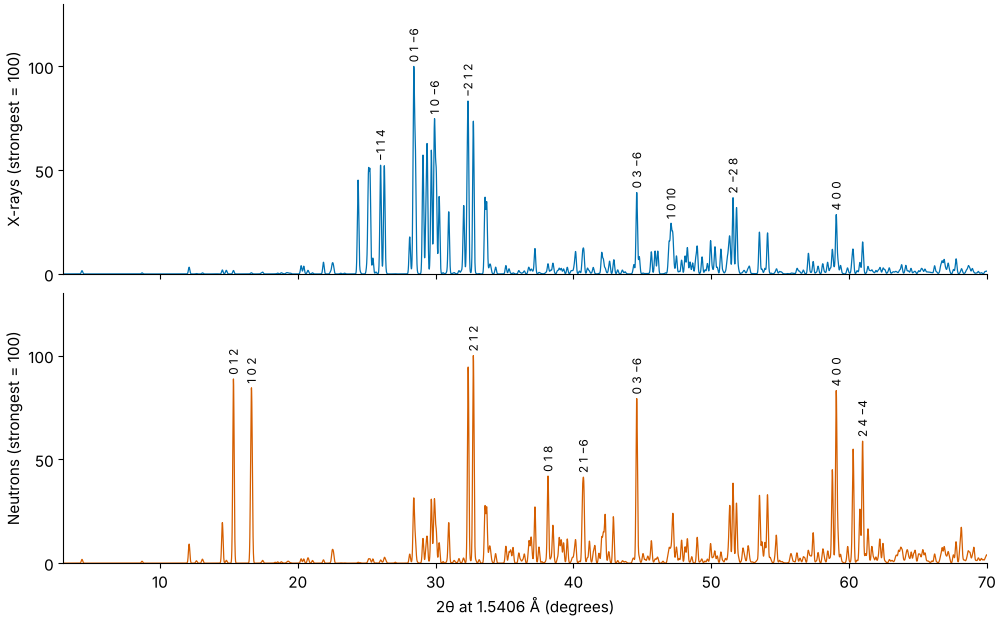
The calculated powder pattern of S32, for X-rays (top) and neutrons (bottom). Lines are given a full width of 0.12°, and some strong peaks are labelled, in the conventional cell of S32, by the reflection that adds the most at their top.

### Polymorph S32

DFT's static cell, in P1, has a = 6.193, b = 7.279 and c = 20.185 Å, with α = 93.3°, β = 90.2° and γ = 90.4°. The thermal strain comes from the learned potential's phonons in twelve strained cells. To first order it is the elastic compliance times Σ E·γ/V, where E is a mode's energy with its zero-point part, γ its Grüneisen tensor and V the volume. At 300 K that gives 0.92%, 0.41% and 0.77% along a, b and c. The cell then has a = 6.251, b = 7.309 and c = 20.340 Å, with α = 93.2°, β = 90.2° and γ = 90.8°, which is 2.1% larger in volume. The fractional coordinates are left as DFT's.

#### Thermal motion

An atom of mass m has U = Σ E·e·e*/(m·ω²), averaged over the mesh's wave vectors and summed over the branches, where E is a mode's energy with its zero-point part and e the atom's part of its eigenvector. These come from the learned potential's harmonic phonons, on a mesh of 10×8×4. A finite mesh misses a little of the longest waves' motion. At 300 K the distinct sites have the following, in Å², with B = 8π²U for the mean.

| Element and Wyckoff letter | x | y | z | Least U | Middle | Greatest | Mean U | B |
| --- | --- | --- | --- | --- | --- | --- | --- | --- |
| F a | 0.7642 | 0.5336 | 0.4272 | 0.0119 | 0.0189 | 0.0278 | 0.0196 | 1.54 |
| F a | 0.2617 | 0.4368 | 0.0705 | 0.0142 | 0.0197 | 0.0301 | 0.0213 | 1.68 |
| F a | 0.7603 | 0.9863 | 0.3518 | 0.0103 | 0.0281 | 0.0520 | 0.0301 | 2.38 |
| F a | 0.2620 | 0.9876 | 0.1512 | 0.0120 | 0.0246 | 0.0489 | 0.0285 | 2.25 |
| F a | 0.9948 | 0.3175 | 0.3248 | 0.0106 | 0.0170 | 0.0286 | 0.0187 | 1.48 |
| F a | 0.4986 | 0.6496 | 0.1734 | 0.0097 | 0.0170 | 0.0374 | 0.0214 | 1.69 |
| F a | 0.0266 | 0.6506 | 0.1732 | 0.0107 | 0.0170 | 0.0263 | 0.0180 | 1.42 |
| F a | 0.5290 | 0.3179 | 0.3249 | 0.0108 | 0.0173 | 0.0277 | 0.0186 | 1.47 |
| F a | 0.7605 | 0.3520 | 0.2007 | 0.0129 | 0.0165 | 0.0217 | 0.0171 | 1.35 |
| F a | 0.2640 | 0.6183 | 0.2946 | 0.0126 | 0.0170 | 0.0190 | 0.0162 | 1.28 |
| F a | 0.9882 | 0.1827 | 0.4536 | 0.0109 | 0.0251 | 0.0487 | 0.0282 | 2.23 |
| F a | 0.4867 | 0.8013 | 0.0514 | 0.0100 | 0.0243 | 0.0593 | 0.0312 | 2.46 |
| F a | 0.5367 | 0.1824 | 0.4534 | 0.0107 | 0.0241 | 0.0467 | 0.0272 | 2.14 |
| F a | 0.0443 | 0.7959 | 0.0488 | 0.0132 | 0.0258 | 0.0500 | 0.0297 | 2.34 |
| F a | 0.2601 | 0.3280 | 0.2093 | 0.0132 | 0.0165 | 0.0183 | 0.0160 | 1.26 |
| F a | 0.7645 | 0.6408 | 0.2890 | 0.0135 | 0.0169 | 0.0179 | 0.0161 | 1.27 |
| F a | 0.7559 | 0.8444 | 0.9497 | 0.0137 | 0.0715 | 0.0991 | 0.0614 | 4.85 |
| F a | 0.2638 | 0.4103 | 0.5682 | 0.0122 | 0.0192 | 0.0288 | 0.0201 | 1.58 |
| F a | 0.7603 | 0.0237 | 0.8200 | 0.0158 | 0.0307 | 0.0582 | 0.0349 | 2.75 |
| F a | 0.2682 | 0.9605 | 0.6418 | 0.0106 | 0.0292 | 0.0424 | 0.0274 | 2.16 |
| F a | 0.9949 | 0.3659 | 0.8353 | 0.0113 | 0.0206 | 0.0302 | 0.0207 | 1.63 |
| F a | 0.5024 | 0.6255 | 0.6666 | 0.0110 | 0.0183 | 0.0261 | 0.0185 | 1.46 |
| F a | 0.0304 | 0.6256 | 0.6666 | 0.0107 | 0.0180 | 0.0264 | 0.0184 | 1.45 |
| F a | 0.5356 | 0.3684 | 0.8355 | 0.0103 | 0.0205 | 0.0337 | 0.0215 | 1.70 |
| F a | 0.7641 | 0.3370 | 0.7096 | 0.0125 | 0.0171 | 0.0206 | 0.0168 | 1.32 |
| F a | 0.2677 | 0.6344 | 0.7875 | 0.0132 | 0.0179 | 0.0218 | 0.0176 | 1.39 |
| F a | 0.9883 | 0.2115 | 0.9527 | 0.0119 | 0.0320 | 0.0599 | 0.0346 | 2.73 |
| F a | 0.4958 | 0.7574 | 0.5399 | 0.0105 | 0.0243 | 0.0483 | 0.0277 | 2.19 |
| F a | 0.5346 | 0.2102 | 0.9517 | 0.0105 | 0.0289 | 0.0936 | 0.0443 | 3.50 |
| F a | 0.0363 | 0.7577 | 0.5397 | 0.0108 | 0.0254 | 0.0487 | 0.0283 | 2.23 |
| F a | 0.2641 | 0.3111 | 0.7137 | 0.0134 | 0.0186 | 0.0200 | 0.0173 | 1.37 |
| F a | 0.7694 | 0.6566 | 0.7789 | 0.0132 | 0.0158 | 0.0226 | 0.0172 | 1.36 |
| Cu a | 0.5287 | 0.9652 | 0.4942 | 0.0099 | 0.0288 | 0.0379 | 0.0255 | 2.02 |
| Cu a | 0.0002 | 0.9655 | 0.4943 | 0.0101 | 0.0277 | 0.0393 | 0.0257 | 2.03 |
| Cu a | 0.7628 | 0.7657 | 0.3929 | 0.0108 | 0.0202 | 0.0236 | 0.0182 | 1.44 |
| Cu a | 0.2620 | 0.2016 | 0.1039 | 0.0132 | 0.0206 | 0.0246 | 0.0195 | 1.54 |
| Cu a | 0.4818 | 0.0155 | 0.0059 | 0.0096 | 0.0342 | 0.0414 | 0.0284 | 2.24 |
| Cu a | 0.0435 | 0.0140 | 0.0053 | 0.0117 | 0.0348 | 0.0420 | 0.0295 | 2.33 |
| Cu a | 0.7643 | 0.7503 | 0.8655 | 0.0137 | 0.0259 | 0.0290 | 0.0229 | 1.81 |
| Cu a | 0.2654 | 0.1801 | 0.6016 | 0.0111 | 0.0219 | 0.0243 | 0.0191 | 1.51 |
| Zn a | 0.5129 | 0.4834 | 0.2485 | 0.0087 | 0.0125 | 0.0148 | 0.0120 | 0.95 |
| Zn a | 0.0115 | 0.4837 | 0.2484 | 0.0092 | 0.0124 | 0.0147 | 0.0121 | 0.95 |
| Zn a | 0.2630 | 0.7153 | 0.1155 | 0.0089 | 0.0150 | 0.0167 | 0.0135 | 1.07 |
| Zn a | 0.7622 | 0.2584 | 0.3847 | 0.0080 | 0.0148 | 0.0166 | 0.0131 | 1.04 |
| Zn a | 0.5111 | 0.4800 | 0.7475 | 0.0094 | 0.0134 | 0.0157 | 0.0128 | 1.01 |
| Zn a | 0.0211 | 0.4793 | 0.7476 | 0.0098 | 0.0138 | 0.0150 | 0.0128 | 1.01 |
| Zn a | 0.2661 | 0.6882 | 0.6080 | 0.0081 | 0.0153 | 0.0171 | 0.0135 | 1.07 |
| Zn a | 0.7633 | 0.2348 | 0.8806 | 0.0099 | 0.0183 | 0.0202 | 0.0161 | 1.27 |
| Cs a | 0.7615 | 0.4706 | 0.0626 | 0.0185 | 0.0207 | 0.0232 | 0.0208 | 1.64 |
| Cs a | 0.2639 | 0.5127 | 0.4291 | 0.0152 | 0.0181 | 0.0196 | 0.0176 | 1.39 |
| Cs a | 0.2606 | 0.0027 | 0.3050 | 0.0124 | 0.0289 | 0.0463 | 0.0292 | 2.31 |
| Cs a | 0.7632 | 0.9678 | 0.1852 | 0.0137 | 0.0257 | 0.0468 | 0.0287 | 2.27 |
| Cs a | 0.7644 | 0.4233 | 0.5653 | 0.0160 | 0.0182 | 0.0189 | 0.0177 | 1.40 |
| Cs a | 0.2655 | 0.5602 | 0.9340 | 0.0165 | 0.0264 | 0.0319 | 0.0249 | 1.97 |
| Cs a | 0.2630 | 0.0275 | 0.8128 | 0.0142 | 0.0266 | 0.0453 | 0.0287 | 2.26 |
| Cs a | 0.7678 | 0.9507 | 0.6747 | 0.0128 | 0.0265 | 0.0301 | 0.0232 | 1.83 |

| T (K) | Mean U of F | Mean U of Cu | Mean U of Zn | Mean U of Cs |
| --- | --- | --- | --- | --- |
| 0 | 0.0050 | 0.0031 | 0.0020 | 0.0023 |
| 100 | 0.0097 | 0.0084 | 0.0049 | 0.0082 |
| 200 | 0.0169 | 0.0159 | 0.0090 | 0.0160 |
| 300 | 0.0245 | 0.0236 | 0.0132 | 0.0239 |
| 400 | 0.0323 | 0.0313 | 0.0175 | 0.0317 |
| 600 | 0.0480 | 0.0469 | 0.0262 | 0.0476 |
| 900 | 0.0717 | 0.0703 | 0.0392 | 0.0713 |

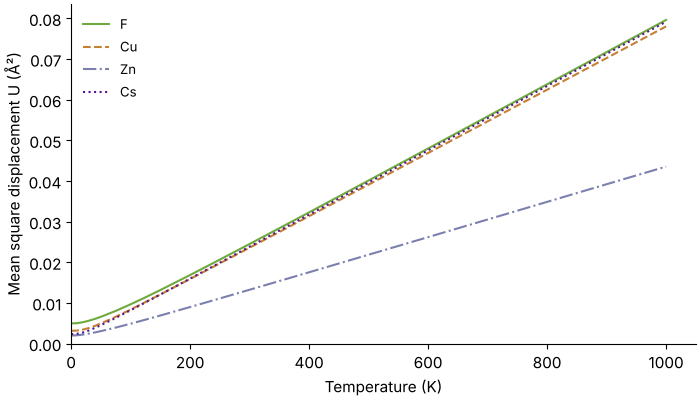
The harmonic mean square displacement along one direction in S32, averaged over directions and over each element's atoms. What remains at 0 K is zero-point motion.

#### The strongest X-ray line, worked through

For 0 1 −6, d = 3.1387 Å, so 2θ = 28.41° and sin θ/λ = 0.1593 per Å. Each element's sum is over its atoms in the calculated cell of 56, and holds their phases and thermal factors.

| Element | f (electrons) | Sum, real part | Imaginary part |
| --- | --- | --- | --- |
| F | 7.41 | −0.201 | 2.147 |
| Cu | 25.02 | 0.431 | −0.911 |
| Zn | 25.77 | 7.696 | −0.371 |
| Cs | 46.66 | 5.890 | 0.406 |

Adding f times each sum gives |F| = 482.4 electrons. The line's strength is |F|² times the number of equivalent reflections, 2, times the Lorentz and polarisation factor (1 + cos²2θ)/(sin²θ·cos θ) = 30.4. Neutrons have the same form without the factor 1 + cos²2θ.

#### Lines

From 2θ = 3.1° to 70°, 344 distinct reflections reach 1% of the strongest for X-rays or for neutrons. These are the 150 strongest. Reflections that overlap are listed apart.

| h k l | d (Å) | 2θ (°) | Equivalents | X-ray F (electrons) | X-ray strength (strongest = 100) | Neutron F (fm) | Neutron strength (strongest = 100) |
| --- | --- | --- | --- | --- | --- | --- | --- |
| 0 1 0 | 7.2965 | 12.12 | 2 | 38.7 | 3.7 | 19.6 | 9.2 |
| 0 1 −2 | 6.0905 | 14.53 | 2 | 35.7 | 2.2 | 34.2 | 19.6 |
| 0 1 2 | 5.7728 | 15.34 | 2 | 35.2 | 1.9 | 76.8 | 88.9 |
| 1 0 −2 | 5.3324 | 16.61 | 2 | 19.1 | 0.5 | 62.6 | 50.6 |
| 1 0 2 | 5.3127 | 16.67 | 2 | 15.3 | 0.3 | 63.2 | 51.1 |
| 1 −1 2 | 4.3821 | 20.25 | 2 | 72.3 | 4.6 | 15.5 | 2.1 |
| 1 1 −2 | 4.3421 | 20.44 | 2 | 70.7 | 4.3 | 15.3 | 2.0 |
| 0 1 4 | 4.0612 | 21.87 | 2 | 73.0 | 4.0 | 8.3 | 0.5 |
| 1 0 −4 | 3.9486 | 22.50 | 2 | 75.1 | 4.0 | 26.9 | 5.2 |
| 1 0 4 | 3.9326 | 22.59 | 2 | 72.5 | 3.7 | 25.4 | 4.6 |
| 0 2 0 | 3.6482 | 24.38 | 2 | 295.4 | 51.8 | 8.2 | 0.4 |
| 0 2 1 | 3.5560 | 25.02 | 2 | 84.5 | 4.0 | 3.2 | 0.1 |
| 1 −1 4 | 3.5404 | 25.13 | 2 | 307.1 | 52.6 | 18.2 | 1.9 |
| 1 1 −4 | 3.5249 | 25.25 | 2 | 307.7 | 52.2 | 18.4 | 1.9 |
| 0 2 −2 | 3.4968 | 25.45 | 2 | 127.1 | 8.8 | 19.0 | 2.0 |
| −1 1 4 | 3.4228 | 26.01 | 2 | 340.2 | 60.0 | 16.3 | 1.4 |
| 1 1 4 | 3.3883 | 26.28 | 2 | 338.4 | 58.1 | 15.7 | 1.3 |
| 1 −2 0 | 3.1701 | 28.13 | 2 | 215.8 | 20.4 | 30.7 | 4.4 |
| 0 1 −6 | 3.1387 | 28.41 | 2 | 482.4 | 100.0 | 78.0 | 27.7 |
| 1 2 0 | 3.1318 | 28.48 | 2 | 214.4 | 19.7 | 32.3 | 4.7 |
| 2 0 0 | 3.1250 | 28.54 | 2 | 363.1 | 56.1 | 45.0 | 9.1 |
| 1 −2 2 | 3.0673 | 29.09 | 2 | 400.3 | 65.5 | 51.5 | 11.6 |
| 0 2 −4 | 3.0452 | 29.30 | 2 | 257.6 | 26.7 | 35.6 | 5.5 |
| 1 2 −2 | 3.0362 | 29.39 | 2 | 403.4 | 65.0 | 51.6 | 11.4 |
| 0 1 6 | 3.0062 | 29.69 | 2 | 418.0 | 68.3 | 85.6 | 30.8 |
| 2 0 −2 | 2.9902 | 29.86 | 2 | 14.5 | 0.1 | 40.1 | 6.7 |
| −1 2 2 | 2.9864 | 29.90 | 2 | 341.7 | 45.0 | 50.1 | 10.4 |
| 2 0 2 | 2.9833 | 29.93 | 2 | 19.0 | 0.1 | 40.1 | 6.6 |
| 1 0 −6 | 2.9813 | 29.95 | 2 | 361.1 | 50.1 | 57.4 | 13.6 |
| 1 0 6 | 2.9710 | 30.05 | 2 | 366.6 | 51.2 | 58.9 | 14.2 |
| 1 2 2 | 2.9509 | 30.26 | 2 | 337.7 | 42.8 | 49.3 | 9.8 |
| 0 2 4 | 2.8864 | 30.96 | 2 | 309.3 | 34.2 | 70.9 | 19.5 |
| 2 −1 2 | 2.7908 | 32.04 | 2 | 331.2 | 36.4 | 11.1 | 0.4 |
| 2 1 −2 | 2.7701 | 32.29 | 2 | 324.8 | 34.4 | 11.4 | 0.5 |
| −2 1 2 | 2.7637 | 32.37 | 2 | 503.0 | 82.2 | 162.7 | 94.5 |
| 2 1 2 | 2.7329 | 32.74 | 2 | 515.9 | 84.3 | 169.2 | 100.0 |
| 2 0 −4 | 2.6662 | 33.59 | 2 | 367.7 | 40.6 | 89.2 | 26.5 |
| 2 0 4 | 2.6564 | 33.71 | 2 | 356.9 | 37.9 | 88.4 | 25.8 |
| 0 2 −6 | 2.5542 | 35.11 | 2 | 129.4 | 4.6 | 50.7 | 7.9 |
| 0 0 8 | 2.5384 | 35.33 | 2 | 101.7 | 2.8 | 40.6 | 5.0 |
| 2 −1 4 | 2.5300 | 35.45 | 2 | 34.0 | 0.3 | 44.8 | 6.1 |
| 2 1 −4 | 2.5187 | 35.62 | 2 | 26.6 | 0.2 | 47.3 | 6.7 |
| −2 1 4 | 2.4900 | 36.04 | 2 | 84.8 | 1.8 | 40.7 | 4.8 |
| 2 1 4 | 2.4635 | 36.44 | 2 | 81.1 | 1.6 | 39.0 | 4.4 |
| 0 1 −8 | 2.4406 | 36.80 | 2 | 80.1 | 1.6 | 52.8 | 7.9 |
| 0 3 0 | 2.4322 | 36.93 | 2 | 83.7 | 1.7 | 60.2 | 10.1 |
| 0 2 6 | 2.4142 | 37.21 | 2 | 241.4 | 14.0 | 99.1 | 27.1 |
| 0 3 −2 | 2.3961 | 37.50 | 2 | 58.2 | 0.8 | 52.4 | 7.5 |
| 0 1 8 | 2.3565 | 38.16 | 2 | 141.9 | 4.6 | 125.5 | 41.5 |
| 0 3 2 | 2.3356 | 38.51 | 2 | 156.3 | 5.4 | 82.3 | 17.6 |
| −2 2 2 | 2.3090 | 38.98 | 2 | 119.7 | 3.1 | 68.3 | 11.8 |
| 2 0 −6 | 2.3007 | 39.12 | 2 | 119.2 | 3.0 | 66.2 | 11.1 |
| 2 0 6 | 2.2913 | 39.29 | 2 | 114.4 | 2.8 | 62.5 | 9.8 |
| 2 2 2 | 2.2763 | 39.56 | 2 | 112.3 | 2.6 | 65.0 | 10.4 |
| 0 3 3 | 2.2488 | 40.06 | 2 | 116.8 | 2.8 | 40.5 | 4.0 |
| 0 3 −4 | 2.2434 | 40.16 | 2 | 222.5 | 10.0 | 64.7 | 10.1 |
| 2 −1 6 | 2.2170 | 40.66 | 2 | 227.4 | 10.2 | 111.8 | 29.4 |
| 2 1 −6 | 2.2121 | 40.76 | 2 | 236.1 | 10.9 | 114.3 | 30.6 |
| 2 −2 4 | 2.1910 | 41.17 | 2 | 38.1 | 0.3 | 63.6 | 9.3 |
| −2 1 6 | 2.1768 | 41.45 | 2 | 44.7 | 0.4 | 43.6 | 4.3 |
| 2 2 −4 | 2.1710 | 41.56 | 2 | 26.4 | 0.1 | 59.8 | 8.1 |
| 2 1 6 | 2.1564 | 41.86 | 2 | 41.5 | 0.3 | 46.3 | 4.8 |
| 0 3 4 | 2.1467 | 42.06 | 2 | 250.5 | 11.5 | 72.9 | 11.8 |
| 0 2 −8 | 2.1411 | 42.17 | 2 | 148.9 | 4.0 | 58.7 | 7.6 |
| 0 3 −5 | 2.1406 | 42.18 | 2 | 139.7 | 3.5 | 51.7 | 5.9 |
| −2 2 4 | 2.1346 | 42.31 | 2 | 128.6 | 3.0 | 102.0 | 22.8 |
| 0 1 9 | 2.1221 | 42.57 | 2 | 73.7 | 1.0 | 45.5 | 4.5 |
| 1 −3 4 | 2.1189 | 42.63 | 2 | 185.7 | 6.1 | 9.0 | 0.2 |
| 2 2 4 | 2.1063 | 42.90 | 2 | 119.6 | 2.5 | 102.1 | 22.3 |
| 1 3 −4 | 2.1041 | 42.95 | 2 | 186.2 | 6.0 | 9.0 | 0.2 |
| −1 3 4 | 2.0391 | 44.39 | 2 | 168.5 | 4.6 | 2.4 | 0.0 |
| 0 2 8 | 2.0306 | 44.59 | 2 | 217.2 | 7.6 | 45.8 | 4.2 |
| 0 3 −6 | 2.0302 | 44.60 | 2 | 452.7 | 32.8 | 188.1 | 70.7 |
| 1 −2 8 | 2.0285 | 44.64 | 2 | 182.5 | 5.3 | 40.2 | 3.2 |
| 1 2 −8 | 2.0226 | 44.77 | 2 | 180.5 | 5.2 | 39.1 | 3.0 |
| 1 3 4 | 2.0216 | 44.80 | 2 | 168.8 | 4.5 | 1.9 | 0.0 |
| 0 1 −10 | 1.9855 | 45.65 | 2 | 277.2 | 11.7 | 70.2 | 9.4 |
| 2 0 −8 | 1.9743 | 45.93 | 2 | 286.6 | 12.3 | 29.5 | 1.7 |
| 2 0 8 | 1.9663 | 46.13 | 2 | 285.7 | 12.1 | 30.0 | 1.7 |
| 1 0 −10 | 1.9337 | 46.95 | 2 | 318.5 | 14.5 | 51.4 | 4.8 |
| 1 0 10 | 1.9290 | 47.07 | 2 | 314.1 | 14.0 | 50.6 | 4.7 |
| 0 1 10 | 1.9284 | 47.09 | 2 | 270.6 | 10.4 | 19.3 | 0.7 |
| 0 3 6 | 1.9243 | 47.20 | 2 | 316.0 | 14.1 | 77.4 | 10.9 |
| −2 2 6 | 1.9219 | 47.26 | 2 | 241.3 | 8.2 | 81.3 | 11.9 |
| 2 −3 2 | 1.9133 | 47.48 | 2 | 264.8 | 9.7 | 65.1 | 7.6 |
| 2 2 6 | 1.8993 | 47.85 | 2 | 236.6 | 7.6 | 79.1 | 11.1 |
| 2 3 −2 | 1.8899 | 48.11 | 2 | 258.7 | 9.0 | 64.8 | 7.4 |
| −2 3 2 | 1.8838 | 48.27 | 2 | 329.5 | 14.5 | 82.0 | 11.7 |
| 3 −1 4 | 1.8769 | 48.46 | 2 | 216.4 | 6.2 | 2.2 | 0.0 |
| 3 1 −4 | 1.8699 | 48.65 | 2 | 214.0 | 6.0 | 3.5 | 0.0 |
| −3 1 4 | 1.8621 | 48.87 | 2 | 241.8 | 7.6 | 7.5 | 0.1 |
| 2 3 2 | 1.8580 | 48.99 | 2 | 333.9 | 14.4 | 82.5 | 11.6 |
| 3 1 4 | 1.8454 | 49.34 | 2 | 240.2 | 7.3 | 6.1 | 0.1 |
| 2 −3 4 | 1.8320 | 49.73 | 2 | 193.5 | 4.7 | 29.9 | 1.5 |
| 0 4 0 | 1.8241 | 49.96 | 2 | 380.6 | 17.9 | 74.5 | 9.1 |
| 0 4 −2 | 1.8133 | 50.28 | 2 | 236.4 | 6.8 | 6.3 | 0.1 |
| 2 3 −4 | 1.8129 | 50.29 | 2 | 193.8 | 4.6 | 32.5 | 1.7 |
| 3 −2 2 | 1.7993 | 50.70 | 2 | 297.7 | 10.6 | 45.8 | 3.4 |
| −3 2 2 | 1.7840 | 51.16 | 2 | 259.4 | 7.9 | 25.8 | 1.1 |
| 3 2 −2 | 1.7804 | 51.27 | 2 | 309.1 | 11.1 | 48.4 | 3.7 |
| 0 4 2 | 1.7780 | 51.35 | 2 | 224.5 | 5.9 | 100.1 | 15.8 |
| 3 0 −6 | 1.7775 | 51.36 | 2 | 309.9 | 11.2 | 81.8 | 10.5 |
| 3 0 6 | 1.7709 | 51.57 | 2 | 315.1 | 11.4 | 79.7 | 9.9 |
| 2 −2 8 | 1.7702 | 51.59 | 2 | 519.1 | 31.0 | 135.6 | 28.7 |
| 2 2 −8 | 1.7624 | 51.83 | 2 | 517.2 | 30.4 | 133.2 | 27.5 |
| 3 2 2 | 1.7613 | 51.87 | 2 | 252.3 | 7.2 | 26.6 | 1.1 |
| 0 4 3 | 1.7368 | 52.66 | 2 | 131.8 | 1.9 | 54.3 | 4.4 |
| 1 4 −2 | 1.7354 | 52.70 | 2 | 50.6 | 0.3 | 52.1 | 4.1 |
| −2 2 8 | 1.7114 | 53.50 | 2 | 462.5 | 22.6 | 143.5 | 30.3 |
| 2 0 −10 | 1.7060 | 53.68 | 2 | 154.0 | 2.5 | 79.9 | 9.3 |
| 2 0 10 | 1.6996 | 53.90 | 2 | 154.2 | 2.5 | 80.8 | 9.5 |
| 2 2 8 | 1.6941 | 54.09 | 2 | 461.4 | 22.0 | 144.1 | 30.0 |
| 2 1 −10 | 1.6761 | 54.72 | 2 | 95.7 | 0.9 | 65.7 | 6.1 |
| 2 −1 10 | 1.6757 | 54.73 | 2 | 92.9 | 0.9 | 66.8 | 6.3 |
| 1 1 −12 | 1.6132 | 57.04 | 2 | 236.6 | 5.1 | 33.4 | 1.5 |
| 1 −1 12 | 1.6125 | 57.07 | 2 | 235.3 | 5.1 | 31.6 | 1.3 |
| 0 3 −10 | 1.6040 | 57.40 | 2 | 275.3 | 6.8 | 105.3 | 14.6 |
| 1 −4 6 | 1.5950 | 57.76 | 2 | 217.6 | 4.2 | 61.2 | 4.9 |
| 1 4 −6 | 1.5867 | 58.09 | 2 | 215.0 | 4.1 | 60.9 | 4.8 |
| 2 −4 2 | 1.5774 | 58.46 | 2 | 224.8 | 4.4 | 65.2 | 5.4 |
| 0 2 −12 | 1.5693 | 58.79 | 2 | 375.4 | 12.0 | 162.5 | 33.5 |
| 0 4 6 | 1.5692 | 58.80 | 2 | 67.2 | 0.4 | 71.5 | 6.5 |
| 4 0 0 | 1.5625 | 59.07 | 2 | 607.9 | 31.3 | 254.5 | 81.6 |
| 2 −4 3 | 1.5596 | 59.19 | 2 | 146.0 | 1.8 | 69.6 | 6.1 |
| 2 4 −2 | 1.5595 | 59.20 | 2 | 224.1 | 4.2 | 64.8 | 5.3 |
| 2 4 −3 | 1.5428 | 59.91 | 2 | 139.1 | 1.6 | 66.5 | 5.4 |
| 2 −4 4 | 1.5337 | 60.30 | 2 | 361.3 | 10.5 | 205.1 | 51.3 |
| 0 4 −8 | 1.5226 | 60.78 | 2 | 163.6 | 2.1 | 86.6 | 9.0 |
| −2 2 10 | 1.5223 | 60.80 | 2 | 198.5 | 3.1 | 109.3 | 14.4 |
| 2 4 −4 | 1.5181 | 60.98 | 2 | 368.8 | 10.7 | 208.6 | 52.2 |
| 0 3 10 | 1.5172 | 61.02 | 2 | 210.2 | 3.5 | 65.1 | 5.1 |
| −4 1 2 | 1.5134 | 61.19 | 2 | 4.2 | 0.0 | 57.8 | 4.0 |
| 2 2 10 | 1.5092 | 61.38 | 2 | 193.5 | 2.9 | 108.9 | 14.1 |
| 0 2 12 | 1.5031 | 61.66 | 2 | 165.9 | 2.1 | 64.1 | 4.9 |
| 2 0 −12 | 1.4907 | 62.23 | 2 | 155.8 | 1.8 | 84.9 | 8.4 |
| 2 0 12 | 1.4855 | 62.47 | 2 | 162.3 | 2.0 | 85.4 | 8.4 |
| 0 5 0 | 1.4593 | 63.72 | 2 | 83.2 | 0.5 | 62.1 | 4.3 |
| 3 0 −10 | 1.4572 | 63.82 | 2 | 249.8 | 4.4 | 45.8 | 2.4 |
| 0 5 −2 | 1.4561 | 63.88 | 2 | 56.9 | 0.2 | 60.9 | 4.2 |
| 3 0 10 | 1.4512 | 64.12 | 2 | 243.6 | 4.2 | 45.4 | 2.3 |
| −2 1 12 | 1.4483 | 64.26 | 2 | 110.2 | 0.9 | 59.8 | 4.0 |
| 0 4 8 | 1.4432 | 64.52 | 2 | 26.9 | 0.1 | 59.1 | 3.9 |
| 2 1 12 | 1.4399 | 64.68 | 2 | 107.7 | 0.8 | 59.9 | 3.9 |
| −2 2 11 | 1.4376 | 64.80 | 2 | 85.2 | 0.5 | 59.9 | 3.9 |
| 4 −1 6 | 1.4000 | 66.76 | 2 | 288.6 | 5.4 | 64.7 | 4.4 |
| 4 1 −6 | 1.3976 | 66.90 | 2 | 303.5 | 5.9 | 71.5 | 5.4 |
| 0 5 4 | 1.3819 | 67.75 | 2 | 213.5 | 2.9 | 61.7 | 3.9 |
| 3 −4 2 | 1.3768 | 68.04 | 2 | 65.3 | 0.3 | 74.7 | 5.7 |
| 0 2 −14 | 1.3748 | 68.15 | 2 | 182.7 | 2.1 | 121.8 | 15.2 |
| 3 4 −2 | 1.3590 | 69.06 | 2 | 59.2 | 0.2 | 75.2 | 5.7 |

### Limits

As a test, six supercells were drawn from the harmonic phonons' own distribution of displacements, with zero-point motion. This is the rms force that the harmonic constants miss in them, as a share of the whole, at the first of 100, 300 and 600 K where it passes 40%. A large share need not shift an element's mean frequency much.

| T (K) | All atoms of S32 | F | Cu | Zn | Cs |
| --- | --- | --- | --- | --- | --- |
| 300 | 37% | 38% | 35% | 35% | 44% |
| 600 | 57% | 58% | 63% | 48% | 61% |

Texture, absorption, anomalous scattering and diffuse scattering are left out. The peaks' angles have no error bar, since the learned potential's relaxed structure is too far from DFT's for their lines to be compared. For these phonons DFT's structure of S32 was relaxed afresh in the learned potential, which changed it by 3.3% in volume and up to 1.06 Å in an atom's place. Only the thermal motion and expansion come from the result, which can differ from the search's structure too. With the force constants interpolated between the supercell's own wave vectors, S32 has imaginary modes down to 0.13i THz, which are left out of any sum that meets them. At q = (0, −1/6, −1/6) in the conventional cell's reciprocal axes, interpolation gives 0.13i THz, and a supercell that holds that wave vector gives 0.22 THz. So that mode is an artefact of the interpolation. In S32 57% of the rms force at 600 K isn't harmonic, so its values at that temperature and above are rough. For Cs in S32 44% of the rms force isn't harmonic at 300 K, so that element's motion is rough from there. No separate long-range electric term is added to the phonons, so the splitting of longitudinal from transverse optical modes is missing at Γ and rough near it.

## Local structure and the atoms' vibrations of polymorph S32

The phonons here are calculated in the learned interatomic potential that was used for the structure search.

Total scattering and X-ray absorption fine structure see distances between atoms, blurred by vibration. Neighbours tend to move together, so the blur is less than their separate motions would give. For two atoms joined by the unit vector d, the mean square relative displacement is σ² = d·U₁·d + d·U₂·d − 2⟨(d·u₁)(d·u₂)⟩, where U is an atom's own mean square displacement and the last term is summed over all the phonons with their phases.

### Polymorph S32

The phonons are the learned potential's, from a supercell of 448 atoms and a mesh of 10×8×4 wave vectors. Distances are those of its static structure, with no thermal expansion.

#### Near contacts

Each row is a set of contacts that symmetry makes equal, in the first shell of its two elements. Two elements are listed if their shortest distance is within 1.25 times the larger of their nearest-neighbour distances. A shell ends at the widest gap in their distances that begins within 1.35 times the shortest. σ² is in Å². The last column is the share of the two atoms' separate motion at 300 K that their moving together removes.

| Pair | Length (Å) | In the primitive cell | σ² at 20 K | σ² at 100 K | σ² at 200 K | σ² at 300 K | σ² at 450 K | σ² at 600 K | Correlation |
| --- | --- | --- | --- | --- | --- | --- | --- | --- | --- |
| Cu–F | 1.808 | 1 | 0.0021 | 0.0022 | 0.0023 | 0.0026 | 0.0033 | 0.0040 | 91% |
| Cu–F | 1.809 | 1 | 0.0021 | 0.0021 | 0.0023 | 0.0025 | 0.0032 | 0.0039 | 89% |
| Cu–F | 1.809 | 1 | 0.0021 | 0.0021 | 0.0023 | 0.0026 | 0.0032 | 0.0039 | 89% |
| Cu–F | 1.813 | 1 | 0.0021 | 0.0022 | 0.0023 | 0.0026 | 0.0032 | 0.0039 | 88% |
| Cu–F | 1.813 | 1 | 0.0021 | 0.0022 | 0.0023 | 0.0026 | 0.0032 | 0.0039 | 88% |
| Cu–F | 1.819 | 1 | 0.0022 | 0.0022 | 0.0023 | 0.0027 | 0.0033 | 0.0041 | 91% |
| Cu–F | 1.821 | 1 | 0.0022 | 0.0022 | 0.0024 | 0.0028 | 0.0035 | 0.0043 | 87% |
| Cu–F | 1.830 | 1 | 0.0022 | 0.0023 | 0.0025 | 0.0029 | 0.0036 | 0.0045 | 87% |
| Cu–F | 1.833 | 1 | 0.0023 | 0.0023 | 0.0025 | 0.0029 | 0.0037 | 0.0045 | 90% |
| Cu–F | 1.846 | 1 | 0.0024 | 0.0024 | 0.0026 | 0.0031 | 0.0040 | 0.0050 | 87% |
| Cu–F | 1.847 | 1 | 0.0024 | 0.0024 | 0.0026 | 0.0030 | 0.0039 | 0.0049 | 87% |
| Cu–F | 1.852 | 1 | 0.0024 | 0.0024 | 0.0027 | 0.0032 | 0.0041 | 0.0051 | 86% |
| Cu–F | 1.857 | 1 | 0.0024 | 0.0025 | 0.0027 | 0.0032 | 0.0041 | 0.0051 | 86% |
| Cu–F | 1.859 | 1 | 0.0025 | 0.0025 | 0.0028 | 0.0033 | 0.0042 | 0.0053 | 88% |
| Cu–F | 1.859 | 1 | 0.0025 | 0.0025 | 0.0028 | 0.0033 | 0.0043 | 0.0054 | 88% |
| Cu–F | 1.867 | 1 | 0.0025 | 0.0026 | 0.0029 | 0.0035 | 0.0046 | 0.0057 | 88% |
| Zn–F | 1.896 | 1 | 0.0025 | 0.0025 | 0.0027 | 0.0032 | 0.0041 | 0.0052 | 91% |
| Zn–F | 1.940 | 1 | 0.0027 | 0.0029 | 0.0033 | 0.0040 | 0.0054 | 0.0068 | 86% |
| Zn–F | 1.943 | 1 | 0.0028 | 0.0029 | 0.0033 | 0.0040 | 0.0053 | 0.0067 | 84% |
| Zn–F | 1.943 | 1 | 0.0027 | 0.0028 | 0.0033 | 0.0040 | 0.0054 | 0.0068 | 84% |
| Zn–F | 1.946 | 1 | 0.0028 | 0.0029 | 0.0033 | 0.0040 | 0.0053 | 0.0068 | 85% |
| Zn–F | 1.950 | 1 | 0.0028 | 0.0029 | 0.0034 | 0.0041 | 0.0055 | 0.0069 | 84% |
| Zn–F | 1.952 | 1 | 0.0028 | 0.0029 | 0.0034 | 0.0041 | 0.0055 | 0.0070 | 85% |
| Zn–F | 1.955 | 1 | 0.0029 | 0.0030 | 0.0035 | 0.0042 | 0.0057 | 0.0072 | 83% |
| Zn–F | 1.963 | 1 | 0.0029 | 0.0031 | 0.0036 | 0.0045 | 0.0060 | 0.0077 | 84% |
| Zn–F | 1.979 | 1 | 0.0029 | 0.0031 | 0.0037 | 0.0047 | 0.0063 | 0.0080 | 74% |
| Zn–F | 1.984 | 1 | 0.0031 | 0.0032 | 0.0039 | 0.0049 | 0.0066 | 0.0084 | 76% |
| Zn–F | 1.998 | 1 | 0.0031 | 0.0033 | 0.0041 | 0.0052 | 0.0071 | 0.0092 | 74% |
| Zn–F | 2.000 | 1 | 0.0032 | 0.0034 | 0.0042 | 0.0053 | 0.0072 | 0.0093 | 74% |
| Zn–F | 2.003 | 1 | 0.0032 | 0.0034 | 0.0042 | 0.0053 | 0.0073 | 0.0094 | 72% |
| Zn–F | 2.017 | 1 | 0.0034 | 0.0036 | 0.0045 | 0.0058 | 0.0080 | 0.0104 | 73% |
| Zn–F | 2.018 | 1 | 0.0035 | 0.0037 | 0.0047 | 0.0061 | 0.0084 | 0.0109 | 83% |
| Zn–F | 2.021 | 1 | 0.0034 | 0.0037 | 0.0046 | 0.0059 | 0.0082 | 0.0105 | 71% |
| Zn–F | 2.024 | 1 | 0.0034 | 0.0037 | 0.0046 | 0.0060 | 0.0082 | 0.0106 | 70% |
| Zn–F | 2.027 | 1 | 0.0034 | 0.0037 | 0.0048 | 0.0062 | 0.0087 | 0.0112 | 76% |
| Zn–F | 2.027 | 1 | 0.0037 | 0.0039 | 0.0049 | 0.0063 | 0.0088 | 0.0113 | 78% |
| Zn–F | 2.029 | 1 | 0.0037 | 0.0039 | 0.0050 | 0.0065 | 0.0090 | 0.0116 | 79% |
| Zn–F | 2.030 | 1 | 0.0037 | 0.0039 | 0.0050 | 0.0065 | 0.0090 | 0.0116 | 79% |
| Zn–F | 2.034 | 1 | 0.0038 | 0.0040 | 0.0051 | 0.0066 | 0.0092 | 0.0119 | 77% |
| Zn–F | 2.036 | 1 | 0.0036 | 0.0040 | 0.0052 | 0.0069 | 0.0096 | 0.0124 | 76% |
| Zn–F | 2.037 | 1 | 0.0038 | 0.0041 | 0.0052 | 0.0067 | 0.0094 | 0.0122 | 77% |
| Zn–F | 2.037 | 1 | 0.0038 | 0.0040 | 0.0051 | 0.0066 | 0.0092 | 0.0119 | 78% |
| Zn–F | 2.037 | 1 | 0.0038 | 0.0040 | 0.0051 | 0.0066 | 0.0091 | 0.0118 | 79% |
| Zn–F | 2.041 | 1 | 0.0039 | 0.0041 | 0.0053 | 0.0069 | 0.0097 | 0.0126 | 76% |
| Zn–F | 2.042 | 1 | 0.0037 | 0.0041 | 0.0054 | 0.0071 | 0.0100 | 0.0130 | 78% |
| Zn–F | 2.045 | 1 | 0.0039 | 0.0041 | 0.0053 | 0.0070 | 0.0097 | 0.0126 | 75% |
| Zn–F | 2.045 | 1 | 0.0039 | 0.0042 | 0.0054 | 0.0071 | 0.0099 | 0.0128 | 75% |
| Zn–F | 2.049 | 1 | 0.0039 | 0.0042 | 0.0053 | 0.0070 | 0.0098 | 0.0127 | 75% |
| Zn–F | 2.051 | 1 | 0.0040 | 0.0043 | 0.0055 | 0.0073 | 0.0102 | 0.0132 | 74% |
| Zn–F | 2.053 | 1 | 0.0036 | 0.0039 | 0.0051 | 0.0066 | 0.0092 | 0.0119 | 74% |
| Zn–F | 2.054 | 1 | 0.0037 | 0.0040 | 0.0052 | 0.0069 | 0.0096 | 0.0125 | 76% |
| Zn–F | 2.055 | 1 | 0.0037 | 0.0040 | 0.0053 | 0.0069 | 0.0097 | 0.0126 | 74% |
| Zn–F | 2.057 | 1 | 0.0040 | 0.0043 | 0.0056 | 0.0074 | 0.0104 | 0.0136 | 74% |
| Zn–F | 2.062 | 1 | 0.0041 | 0.0044 | 0.0058 | 0.0076 | 0.0107 | 0.0140 | 73% |
| Zn–F | 2.065 | 1 | 0.0037 | 0.0041 | 0.0054 | 0.0071 | 0.0099 | 0.0128 | 74% |
| Zn–F | 2.068 | 1 | 0.0038 | 0.0042 | 0.0056 | 0.0075 | 0.0105 | 0.0136 | 73% |
| Zn–F | 2.069 | 1 | 0.0039 | 0.0043 | 0.0057 | 0.0075 | 0.0106 | 0.0138 | 72% |
| Zn–F | 2.071 | 1 | 0.0038 | 0.0042 | 0.0056 | 0.0074 | 0.0104 | 0.0136 | 74% |
| Zn–F | 2.090 | 1 | 0.0042 | 0.0047 | 0.0064 | 0.0085 | 0.0121 | 0.0157 | 72% |
| Zn–F | 2.106 | 1 | 0.0043 | 0.0049 | 0.0068 | 0.0093 | 0.0132 | 0.0172 | 68% |
| Zn–F | 2.110 | 1 | 0.0044 | 0.0050 | 0.0070 | 0.0095 | 0.0135 | 0.0177 | 67% |
| Zn–F | 2.117 | 1 | 0.0046 | 0.0052 | 0.0073 | 0.0099 | 0.0141 | 0.0185 | 71% |
| Zn–F | 2.169 | 1 | 0.0053 | 0.0067 | 0.0102 | 0.0143 | 0.0207 | 0.0272 | 58% |
| Cs–F | 2.830 | 1 | 0.0044 | 0.0056 | 0.0084 | 0.0117 | 0.0169 | 0.0222 | 55% |
| Cs–F | 2.833 | 1 | 0.0049 | 0.0062 | 0.0094 | 0.0132 | 0.0191 | 0.0252 | 65% |
| Cs–F | 2.844 | 1 | 0.0050 | 0.0065 | 0.0100 | 0.0140 | 0.0203 | 0.0268 | 63% |
| Cs–F | 2.844 | 1 | 0.0045 | 0.0058 | 0.0088 | 0.0123 | 0.0179 | 0.0235 | 55% |
| Cs–F | 2.858 | 1 | 0.0051 | 0.0067 | 0.0104 | 0.0146 | 0.0213 | 0.0281 | 63% |
| Cs–F | 2.864 | 1 | 0.0046 | 0.0063 | 0.0098 | 0.0137 | 0.0200 | 0.0263 | 54% |
| Cs–F | 2.869 | 1 | 0.0051 | 0.0066 | 0.0103 | 0.0145 | 0.0212 | 0.0279 | 60% |
| Cs–F | 2.872 | 1 | 0.0045 | 0.0060 | 0.0092 | 0.0129 | 0.0187 | 0.0246 | 51% |
| Cs–F | 2.873 | 1 | 0.0051 | 0.0067 | 0.0104 | 0.0147 | 0.0214 | 0.0282 | 61% |
| Cs–F | 2.875 | 1 | 0.0052 | 0.0069 | 0.0108 | 0.0153 | 0.0222 | 0.0293 | 59% |
| Cs–F | 2.929 | 1 | 0.0055 | 0.0075 | 0.0120 | 0.0171 | 0.0249 | 0.0330 | 60% |
| Cs–F | 2.936 | 1 | 0.0058 | 0.0083 | 0.0136 | 0.0194 | 0.0285 | 0.0377 | 53% |
| Cs–F | 2.940 | 1 | 0.0057 | 0.0077 | 0.0122 | 0.0174 | 0.0255 | 0.0336 | 47% |
| Cs–F | 2.947 | 1 | 0.0062 | 0.0086 | 0.0141 | 0.0201 | 0.0295 | 0.0391 | 55% |
| Cs–F | 2.950 | 1 | 0.0057 | 0.0084 | 0.0139 | 0.0200 | 0.0293 | 0.0387 | 60% |
| Cs–F | 2.952 | 1 | 0.0051 | 0.0072 | 0.0115 | 0.0164 | 0.0239 | 0.0316 | 47% |
| Cs–F | 2.970 | 1 | 0.0052 | 0.0078 | 0.0130 | 0.0186 | 0.0272 | 0.0360 | 53% |
| Cs–F | 2.972 | 1 | 0.0061 | 0.0091 | 0.0151 | 0.0218 | 0.0320 | 0.0423 | 44% |
| Cs–F | 2.974 | 1 | 0.0064 | 0.0090 | 0.0149 | 0.0214 | 0.0315 | 0.0416 | 49% |
| Cs–F | 2.974 | 1 | 0.0055 | 0.0085 | 0.0141 | 0.0202 | 0.0296 | 0.0392 | 41% |
| Cs–F | 2.975 | 1 | 0.0052 | 0.0079 | 0.0131 | 0.0188 | 0.0276 | 0.0365 | 52% |
| Cs–F | 2.977 | 1 | 0.0055 | 0.0082 | 0.0134 | 0.0192 | 0.0282 | 0.0373 | 42% |
| Cs–F | 2.978 | 1 | 0.0062 | 0.0087 | 0.0143 | 0.0204 | 0.0300 | 0.0397 | 50% |
| Cs–F | 2.981 | 1 | 0.0053 | 0.0081 | 0.0134 | 0.0193 | 0.0283 | 0.0374 | 51% |
| Cs–F | 2.981 | 1 | 0.0062 | 0.0087 | 0.0142 | 0.0204 | 0.0299 | 0.0396 | 52% |
| Cs–F | 2.984 | 1 | 0.0053 | 0.0081 | 0.0135 | 0.0194 | 0.0285 | 0.0377 | 51% |
| Cs–F | 2.986 | 1 | 0.0065 | 0.0094 | 0.0156 | 0.0224 | 0.0329 | 0.0435 | 49% |
| Cs–F | 2.992 | 1 | 0.0070 | 0.0124 | 0.0221 | 0.0323 | 0.0478 | 0.0635 | 44% |
| Cs–F | 2.993 | 1 | 0.0052 | 0.0075 | 0.0122 | 0.0173 | 0.0253 | 0.0335 | 44% |
| Cs–F | 2.993 | 1 | 0.0062 | 0.0094 | 0.0157 | 0.0227 | 0.0334 | 0.0442 | 52% |
| Cs–F | 3.010 | 1 | 0.0072 | 0.0121 | 0.0211 | 0.0307 | 0.0455 | 0.0603 | 50% |
| Cs–F | 3.014 | 1 | 0.0063 | 0.0103 | 0.0177 | 0.0257 | 0.0378 | 0.0501 | 49% |
| Cs–F | 3.016 | 1 | 0.0071 | 0.0106 | 0.0180 | 0.0260 | 0.0383 | 0.0508 | 46% |
| Cs–F | 3.018 | 1 | 0.0071 | 0.0106 | 0.0180 | 0.0261 | 0.0385 | 0.0510 | 48% |
| Cs–F | 3.041 | 1 | 0.0066 | 0.0102 | 0.0173 | 0.0249 | 0.0368 | 0.0487 | 37% |
| Cs–F | 3.046 | 1 | 0.0062 | 0.0104 | 0.0179 | 0.0259 | 0.0383 | 0.0507 | 54% |
| Cs–F | 3.054 | 1 | 0.0091 | 0.0154 | 0.0274 | 0.0402 | 0.0596 | 0.0791 | 49% |
| Cs–F | 3.062 | 1 | 0.0069 | 0.0115 | 0.0199 | 0.0289 | 0.0427 | 0.0566 | 34% |
| Cs–F | 3.063 | 1 | 0.0104 | 0.0189 | 0.0344 | 0.0506 | 0.0752 | 0.1000 | 51% |
| Cs–F | 3.064 | 1 | 0.0072 | 0.0111 | 0.0188 | 0.0273 | 0.0403 | 0.0534 | 44% |
| Cs–F | 3.085 | 1 | 0.0080 | 0.0139 | 0.0246 | 0.0359 | 0.0531 | 0.0705 | 45% |
| Cs–F | 3.085 | 1 | 0.0080 | 0.0137 | 0.0241 | 0.0352 | 0.0521 | 0.0691 | 33% |
| Cs–F | 3.087 | 1 | 0.0067 | 0.0099 | 0.0166 | 0.0239 | 0.0352 | 0.0466 | 32% |
| Cs–F | 3.110 | 1 | 0.0075 | 0.0141 | 0.0252 | 0.0369 | 0.0547 | 0.0727 | 47% |
| Cs–F | 3.122 | 1 | 0.0074 | 0.0112 | 0.0192 | 0.0278 | 0.0410 | 0.0543 | 39% |
| Cs–F | 3.122 | 1 | 0.0074 | 0.0112 | 0.0192 | 0.0278 | 0.0411 | 0.0545 | 41% |
| Cs–F | 3.125 | 1 | 0.0074 | 0.0113 | 0.0193 | 0.0280 | 0.0414 | 0.0548 | 38% |
| Cs–F | 3.127 | 1 | 0.0074 | 0.0113 | 0.0193 | 0.0280 | 0.0414 | 0.0549 | 40% |
| Cs–F | 3.129 | 1 | 0.0092 | 0.0188 | 0.0344 | 0.0507 | 0.0754 | 0.1002 | 44% |
| Cs–F | 3.151 | 1 | 0.0087 | 0.0159 | 0.0285 | 0.0419 | 0.0621 | 0.0825 | 37% |
| Cs–F | 3.159 | 1 | 0.0089 | 0.0158 | 0.0283 | 0.0414 | 0.0615 | 0.0817 | 33% |
| Cs–F | 3.166 | 1 | 0.0072 | 0.0120 | 0.0209 | 0.0304 | 0.0449 | 0.0596 | 20% |
| Cs–F | 3.174 | 1 | 0.0109 | 0.0243 | 0.0454 | 0.0672 | 0.1001 | 0.1332 | 41% |
| Cs–F | 3.179 | 1 | 0.0093 | 0.0172 | 0.0311 | 0.0456 | 0.0678 | 0.0900 | 29% |
| Cs–F | 3.194 | 1 | 0.0079 | 0.0130 | 0.0227 | 0.0331 | 0.0489 | 0.0650 | 32% |
| Cs–F | 3.199 | 1 | 0.0092 | 0.0168 | 0.0302 | 0.0443 | 0.0658 | 0.0874 | 34% |
| Cs–F | 3.202 | 1 | 0.0092 | 0.0167 | 0.0300 | 0.0440 | 0.0654 | 0.0868 | 31% |
| Cs–F | 3.207 | 1 | 0.0088 | 0.0192 | 0.0353 | 0.0520 | 0.0773 | 0.1027 | 29% |
| Cs–F | 3.222 | 1 | 0.0095 | 0.0177 | 0.0321 | 0.0471 | 0.0700 | 0.0930 | 27% |
| Cs–F | 3.231 | 1 | 0.0113 | 0.0238 | 0.0441 | 0.0652 | 0.0972 | 0.1292 | 21% |
| Cs–F | 3.233 | 1 | 0.0095 | 0.0178 | 0.0323 | 0.0475 | 0.0706 | 0.0938 | 31% |
| Cs–F | 3.263 | 1 | 0.0108 | 0.0225 | 0.0417 | 0.0615 | 0.0916 | 0.1219 | 22% |
| Cs–F | 3.297 | 1 | 0.0101 | 0.0210 | 0.0386 | 0.0570 | 0.0848 | 0.1128 | 23% |
| Cs–F | 3.298 | 1 | 0.0112 | 0.0240 | 0.0447 | 0.0661 | 0.0984 | 0.1309 | 18% |
| Cs–F | 3.370 | 1 | 0.0098 | 0.0237 | 0.0442 | 0.0653 | 0.0973 | 0.1295 | 11% |
| Cs–F | 3.387 | 1 | 0.0113 | 0.0256 | 0.0477 | 0.0706 | 0.1053 | 0.1401 | 5% |
| Cs–F | 3.424 | 1 | 0.0100 | 0.0245 | 0.0458 | 0.0678 | 0.1010 | 0.1344 | 7% |

Where a shell is narrow, a measurement sees its thermal σ² and the static variance of its lengths added together. By kind, and split at any gap of over 0.2 Å, these are:

| Pair | Contacts in the primitive cell | Mean length (Å) | Static variance (Å²) | Thermal σ² at 20 K (Å²) | At 300 K | Range of lengths (Å) | Range of σ² at 300 K |
| --- | --- | --- | --- | --- | --- | --- | --- |
| Cu–F | 16 | 1.834 | 0.0004 | 0.0023 | 0.0029 | 1.808 to 1.867 | 0.0025 to 0.0035 |
| Zn–F | 47 | 2.026 | 0.0028 | 0.0036 | 0.0064 | 1.896 to 2.169 | 0.0032 to 0.0143 |
| Cs–F | 67 | 3.055 | 0.0199 | 0.0072 | 0.0312 | 2.830 to 3.424 | 0.0117 to 0.0706 |

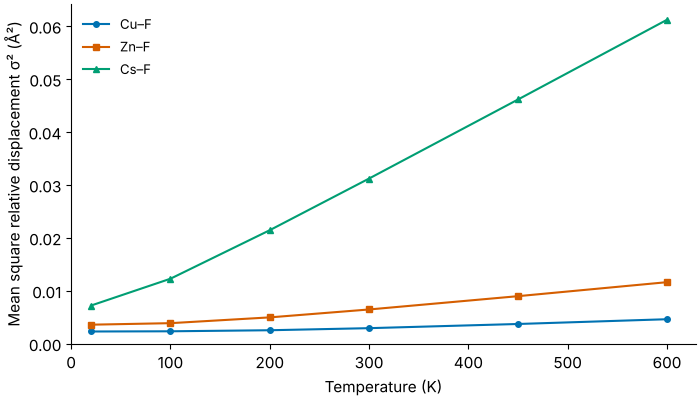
The mean σ² of each kind of near contact in S32. A stiff bond has a small value that rises slowly.

#### Pair distribution

Every pair within 13.5 Å adds a Gaussian of variance σ² at its distance. With ρᵢⱼ(r) the pairs of two elements per Å and per atom, each counted from both of its atoms, ρ the atoms per Å³ and w an element's weight, G(r) = Σ wᵢ·wⱼ·ρᵢⱼ(r)/(⟨w⟩²·r) − 4πr·ρ. Here ρ = 1/16.759. For X-rays w is taken as the atomic number, and for neutrons it is the natural element's scattering length in pymatgen's table. At 300 K, in 1/Å²:

| r (Å) | X-rays | neutrons |
| --- | --- | --- |
| 1.20 | −0.90 | −0.90 |
| 1.30 | −0.97 | −0.97 |
| 1.40 | −1.05 | −1.05 |
| 1.50 | −1.12 | −1.12 |
| 1.60 | −1.20 | −1.20 |
| 1.70 | −1.19 | −1.10 |
| 1.80 | −0.18 | 1.16 |
| 1.90 | 0.16 | 1.42 |
| 2.00 | 0.57 | 1.75 |
| 2.10 | −0.16 | 0.65 |
| 2.20 | −1.20 | −0.89 |
| 2.30 | −1.56 | −1.40 |
| 2.40 | −1.70 | −1.58 |
| 2.50 | −1.76 | −1.55 |
| 2.60 | −1.65 | −1.04 |
| 2.70 | −1.20 | 0.03 |
| 2.80 | −0.43 | 1.36 |
| 2.90 | 0.16 | 1.94 |
| 3.00 | 0.29 | 1.39 |
| 3.10 | 0.11 | 0.58 |
| 3.20 | −0.43 | −0.10 |
| 3.30 | −0.83 | −0.48 |
| 3.40 | −0.62 | −0.37 |
| 3.50 | 0.25 | 0.17 |
| 3.60 | 1.51 | 0.91 |
| 3.70 | 2.17 | 0.99 |
| 3.80 | 2.24 | 0.47 |
| 3.90 | 2.46 | 0.21 |
| 4.00 | 2.62 | 0.10 |
| 4.10 | 2.37 | −0.21 |
| 4.20 | 1.99 | −0.53 |
| 4.30 | 1.76 | −0.56 |
| 4.40 | 1.37 | −0.41 |
| 4.50 | 0.55 | −0.38 |
| 4.60 | −0.51 | −0.60 |
| 4.70 | −1.45 | −0.93 |
| 4.80 | −1.98 | −1.08 |
| 4.90 | −2.14 | −0.96 |
| 5.00 | −2.05 | −0.65 |
| 5.10 | −1.79 | −0.24 |
| 5.20 | −1.56 | 0.09 |
| 5.30 | −1.46 | 0.28 |
| 5.40 | −1.38 | 0.41 |
| 5.50 | −1.19 | 0.45 |
| 5.60 | −0.97 | 0.26 |
| 5.70 | −0.84 | −0.17 |
| 5.80 | −0.70 | −0.60 |
| 5.90 | −0.34 | −0.75 |
| 6.00 | 0.25 | −0.54 |
| 6.10 | 0.92 | −0.04 |
| 6.20 | 1.56 | 0.61 |
| 6.30 | 1.85 | 1.09 |
| 6.40 | 1.56 | 1.12 |
| 6.50 | 0.98 | 0.85 |
| 6.60 | 0.59 | 0.63 |
| 6.70 | 0.53 | 0.62 |
| 6.80 | 0.55 | 0.67 |
| 6.90 | 0.51 | 0.59 |
| 7.00 | 0.42 | 0.37 |
| 7.10 | 0.38 | 0.12 |
| 7.20 | 0.36 | −0.09 |
| 7.30 | 0.16 | −0.37 |
| 7.40 | −0.24 | −0.72 |
| 7.50 | −0.43 | −0.87 |
| 7.60 | −0.28 | −0.60 |
| 7.70 | −0.07 | −0.09 |
| 7.80 | −0.01 | 0.37 |
| 7.90 | −0.10 | 0.61 |
| 8.00 | −0.27 | 0.58 |

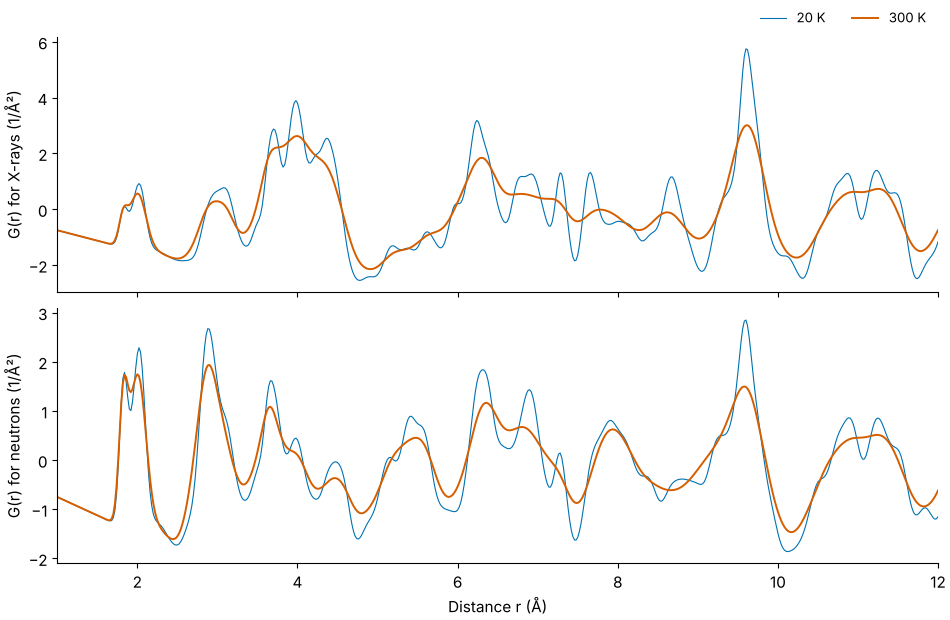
The reduced pair distribution function of S32 at 20 and 300 K, weighted for X-rays and for neutrons. The peaks' widths come from harmonic vibration alone, with no instrument's blur.

#### Kinetic energies and isotopes

An atom's kinetic energy K is half of its share of every mode's energy, and its mean force constant is its mass times its mean square angular frequency. K exceeds the classical 3kT/2 by an amount that, when hot, goes as the force constant over the mass, so among one element's sites the stiffest draws the heavy isotopes most. Modes too soft to count elsewhere are given their classical energy here. For a nominal isotope one unit heavier than the element's mean mass m, whether or not it has one, ln β = (K/kT − 3/2)/(m + 1), to first order in the mass. For the first site below at 300 K that is (45.300/25.852 − 1.5)/(19.00 + 1) = 12.62×10⁻³. Between two phases at equilibrium the difference of their 1000 ln β is the vibrational part of the fractionation, per thousand. In the heaviest elements the nucleus's size matters more.

| Element | Atoms | Nearest neighbour (Å) | K at 20 K (meV) | K at 300 K | K at 600 K | Force constant (N/m) | 1000 ln β at 300 K | At 600 K |
| --- | --- | --- | --- | --- | --- | --- | --- | --- |
| F | 1 | 1.857 | 25.246 | 45.300 | 80.973 | 105 | 12.62 | 3.30 |
| F | 1 | 1.859 | 24.234 | 44.862 | 80.738 | 97 | 11.77 | 3.08 |
| F | 1 | 1.852 | 24.215 | 45.356 | 81.026 | 107 | 12.72 | 3.36 |
| F | 1 | 1.859 | 24.648 | 45.315 | 80.990 | 105 | 12.64 | 3.32 |
| F | 1 | 1.943 | 26.469 | 45.671 | 81.156 | 110 | 13.33 | 3.48 |
| F | 1 | 1.943 | 26.929 | 46.160 | 81.434 | 119 | 14.28 | 3.75 |
| F | 1 | 1.955 | 26.221 | 45.480 | 81.049 | 107 | 12.96 | 3.38 |
| F | 1 | 1.946 | 26.715 | 45.802 | 81.227 | 112 | 13.59 | 3.55 |
| F | 1 | 2.037 | 24.510 | 44.386 | 80.446 | 88 | 10.85 | 2.80 |
| F | 1 | 2.041 | 24.671 | 44.393 | 80.448 | 88 | 10.86 | 2.80 |
| F | 1 | 1.809 | 26.353 | 46.380 | 81.594 | 124 | 14.70 | 3.91 |
| F | 1 | 1.821 | 26.899 | 46.604 | 81.714 | 128 | 15.14 | 4.02 |
| F | 1 | 1.809 | 26.383 | 46.368 | 81.587 | 124 | 14.68 | 3.90 |
| F | 1 | 1.819 | 26.447 | 46.416 | 81.610 | 125 | 14.77 | 3.92 |
| F | 1 | 2.045 | 24.883 | 44.509 | 80.511 | 90 | 11.08 | 2.86 |
| F | 1 | 2.051 | 24.278 | 44.265 | 80.383 | 86 | 10.61 | 2.73 |
| F | 1 | 1.808 | 20.525 | 44.727 | 80.741 | 98 | 11.51 | 3.08 |
| F | 1 | 1.847 | 25.476 | 45.480 | 81.075 | 108 | 12.96 | 3.40 |
| F | 1 | 1.896 | 21.927 | 44.401 | 80.513 | 91 | 10.88 | 2.86 |
| F | 1 | 1.846 | 24.526 | 45.403 | 81.050 | 107 | 12.82 | 3.38 |
| F | 1 | 1.963 | 25.464 | 45.259 | 80.935 | 103 | 12.54 | 3.27 |
| F | 1 | 1.952 | 27.015 | 45.946 | 81.304 | 115 | 13.86 | 3.63 |
| F | 1 | 1.950 | 26.792 | 45.815 | 81.233 | 113 | 13.61 | 3.56 |
| F | 1 | 1.940 | 26.133 | 45.778 | 81.227 | 113 | 13.54 | 3.55 |
| F | 1 | 2.027 | 24.802 | 44.548 | 80.533 | 91 | 11.16 | 2.88 |
| F | 1 | 2.029 | 24.642 | 44.491 | 80.504 | 90 | 11.05 | 2.85 |
| F | 1 | 1.833 | 25.960 | 46.054 | 81.396 | 118 | 14.07 | 3.71 |
| F | 1 | 1.813 | 26.372 | 46.363 | 81.583 | 124 | 14.67 | 3.89 |
| F | 1 | 1.830 | 25.404 | 46.035 | 81.403 | 118 | 14.04 | 3.72 |
| F | 1 | 1.813 | 26.368 | 46.378 | 81.591 | 124 | 14.70 | 3.90 |
| F | 1 | 2.037 | 24.688 | 44.431 | 80.469 | 89 | 10.93 | 2.82 |
| F | 1 | 1.867 | 28.783 | 46.704 | 81.712 | 127 | 15.33 | 4.02 |
| Cu | 1 | 1.809 | 13.816 | 42.082 | 79.331 | 184 | 1.98 | 0.53 |
| Cu | 1 | 1.809 | 13.831 | 42.090 | 79.335 | 184 | 1.98 | 0.53 |
| Cu | 1 | 1.852 | 14.218 | 41.717 | 79.105 | 159 | 1.76 | 0.46 |
| Cu | 1 | 1.859 | 13.989 | 41.645 | 79.065 | 155 | 1.72 | 0.45 |
| Cu | 1 | 1.821 | 13.755 | 41.920 | 79.234 | 173 | 1.88 | 0.50 |
| Cu | 1 | 1.819 | 13.360 | 41.855 | 79.199 | 170 | 1.84 | 0.49 |
| Cu | 1 | 1.808 | 13.933 | 41.845 | 79.190 | 169 | 1.84 | 0.49 |
| Cu | 1 | 1.846 | 14.005 | 41.745 | 79.126 | 161 | 1.78 | 0.47 |
| Zn | 1 | 1.979 | 18.108 | 42.217 | 79.320 | 184 | 2.00 | 0.51 |
| Zn | 1 | 2.021 | 17.900 | 42.118 | 79.266 | 179 | 1.95 | 0.50 |
| Zn | 1 | 1.943 | 17.988 | 42.246 | 79.340 | 187 | 2.02 | 0.52 |
| Zn | 1 | 1.943 | 18.030 | 42.226 | 79.329 | 186 | 2.01 | 0.52 |
| Zn | 1 | 1.984 | 18.071 | 42.235 | 79.330 | 186 | 2.01 | 0.52 |
| Zn | 1 | 2.000 | 17.991 | 42.179 | 79.299 | 182 | 1.98 | 0.51 |
| Zn | 1 | 1.950 | 18.002 | 42.209 | 79.319 | 185 | 2.00 | 0.51 |
| Zn | 1 | 1.896 | 18.420 | 42.649 | 79.561 | 210 | 2.26 | 0.58 |
| Cs | 1 | 2.947 | 6.563 | 39.185 | 77.760 | 43 | 0.12 | 0.03 |
| Cs | 1 | 2.940 | 7.115 | 39.257 | 77.797 | 51 | 0.14 | 0.03 |
| Cs | 1 | 2.830 | 6.187 | 39.178 | 77.757 | 42 | 0.12 | 0.03 |
| Cs | 1 | 2.833 | 6.316 | 39.189 | 77.763 | 44 | 0.12 | 0.03 |
| Cs | 1 | 2.952 | 7.040 | 39.245 | 77.790 | 49 | 0.13 | 0.03 |
| Cs | 1 | 2.929 | 6.226 | 39.147 | 77.741 | 39 | 0.11 | 0.03 |
| Cs | 1 | 2.864 | 6.035 | 39.136 | 77.736 | 38 | 0.10 | 0.03 |
| Cs | 1 | 2.869 | 6.417 | 39.190 | 77.763 | 44 | 0.12 | 0.03 |

### Limits

As a test, six supercells were drawn from the harmonic phonons' own distribution of displacements, with zero-point motion. This is the rms force that the harmonic constants miss in them, as a share of the whole, at the first of 100, 300 and 600 K where it passes 40%. A large share need not shift an element's mean frequency much.

| T (K) | All atoms of S32 | F | Cu | Zn | Cs |
| --- | --- | --- | --- | --- | --- |
| 300 | 37% | 38% | 35% | 35% | 44% |
| 600 | 57% | 58% | 63% | 48% | 61% |

The motion is harmonic, so the peaks are symmetric. These values have no error bar of their own. For these phonons DFT's structure of S32 was relaxed afresh in the learned potential, which changed it by 3.3% in volume and up to 1.06 Å in an atom's place. The phonons are those of the result, which can differ from the search's structure too. With the force constants interpolated between the supercell's own wave vectors, S32 has imaginary modes down to 0.13i THz, which are left out of any sum that meets them. At q = (0, −1/6, −1/6) in the conventional cell's reciprocal axes, interpolation gives 0.13i THz, and a supercell that holds that wave vector gives 0.22 THz. So that mode is an artefact of the interpolation. In S32 57% of the rms force at 600 K isn't harmonic, so its values at that temperature and above are rough. For Cs in S32 44% of the rms force isn't harmonic at 300 K, so that element's motion is rough from there. No separate long-range electric term is added to the phonons, so the splitting of longitudinal from transverse optical modes is missing at Γ and rough near it. The Cs–F shell has no clear end, as the next distance after 3.424 Å is 3.555 Å.

## Optical properties of CsZnCuF4 in polymorph S32

It is one ordered structure, in space group P1.

#### Set-up

The cell has 56 atoms, and these vectors in Å, which fix the axes x, y and z and all fractional coordinates: a₁ = (6.1933, -0.0262, -0.0055); a₂ = (-0.0180, 7.2773, 0.1341); a₃ = (0.0878, 0.7837, 20.1692). The ground state is that of r²SCAN+rVV10 in VASP, at 600 eV on a 3×3×1 mesh, with 480 valence electrons.

```
       N       E                     dE             d eps       ncg     rms          rms(c)
DAV:   1    -0.584949827956E+03   -0.58495E+03   -0.20277E+01  4785   0.423E+01    0.187E+01
DAV:   2    -0.584028095965E+03    0.92173E+00   -0.20134E+01  3795   0.584E+01    0.170E+01
DAV:   3    -0.582695027992E+03    0.13331E+01   -0.59213E+00  4170   0.222E+01    0.574E+00
DAV:   4    -0.582420095849E+03    0.27493E+00   -0.11951E+00  4500   0.944E+00    0.319E+00
DAV:   5    -0.582425760112E+03   -0.56643E-02   -0.41676E-01  5460   0.325E+00    0.278E+00
DAV:   6    -0.582433541876E+03   -0.77818E-02   -0.14516E-01  4575   0.283E+00    0.169E+00
DAV:   7    -0.582420914028E+03    0.12628E-01   -0.62474E-02  5175   0.313E+00    0.671E-01
DAV:   8    -0.582420298592E+03    0.61544E-03   -0.41636E-02  5205   0.133E+00    0.558E-01
DAV:   9    -0.582420009900E+03    0.28869E-03   -0.10161E-02  4350   0.665E-01    0.529E-01
DAV:  10    -0.582419901906E+03    0.10799E-03   -0.26345E-03  5760   0.240E-01    0.417E-01
DAV:  11    -0.582419638492E+03    0.26341E-03   -0.15418E-03  5160   0.476E-01    0.172E-01
DAV:  12    -0.582419499272E+03    0.13922E-03   -0.76404E-04  4140   0.323E-01    0.709E-02
DAV:  13    -0.582419493323E+03    0.59486E-05   -0.35563E-04  4320   0.158E-01    0.459E-02
DAV:  14    -0.582419478788E+03    0.14535E-04   -0.90725E-05  3855   0.833E-02
   1 F= -.58241948E+03 E0= -.58241948E+03  d E =-.113819E-23
```

Its density was then held while many empty bands were found on other meshes. ε₂ is the sum of the squared dipoles of all the vertical transitions at each energy, broadened by Gaussians of 0.1 eV, since tetrahedra need too much memory in so large a cell. This treats electrons and holes as independent, so it has no excitons, no local fields and no transitions that need a phonon. These are the optical run's main settings.

```
ENCUT = 600
NBANDS = 496
ISMEAR = 0
SIGMA = 0.1
METAGGA = R2SCAN
LUSE_VDW = True
BPARAM = 11.95
CPARAM = 0.0093
ICHARG = 11
LOPTICS = True
OMEGAMAX = 120
NEDOS = 12001
CSHIFT = 1e-06
```

#### Convergence

On the 3×2×1 mesh VASP's real part begins with the static tensor:

```
  frequency dependent      REAL DIELECTRIC FUNCTION (independent particle, no local field effects) density-density
     E(ev)        X           Y           Z
    0.000000    2.930032    2.659214    2.808581
```

On the 4×3×1 mesh VASP's real part begins with the static tensor:

```
  frequency dependent      REAL DIELECTRIC FUNCTION (independent particle, no local field effects) density-density
     E(ev)        X           Y           Z
    0.000000    2.946506    2.674784    2.826574
```

| Mesh | Distinct points | Bands | Complete to (eV) | Least direct gap (eV) | ε₁(0) along x | Along y | Along z | Mean |
| --- | --- | --- | --- | --- | --- | --- | --- | --- |
| 3×2×1 | 4 | 510 | 22.43 | 1.543 | 2.930 | 2.659 | 2.808 | 2.799 |
| 4×3×1 | 7 | 540 | 24.29 | 1.543 | 2.946 | 2.674 | 2.826 | 2.816 |

A run is complete up to its top band's lowest level, measured from the valence top. VASP rounds the number of bands up to suit its processors, so two meshes can have unlike numbers. The finer mesh is the one used from here on. As a check, the static limit was also summed directly from the dipoles at the mesh's points, as ε = 1 + (8π e²/V) Σ w r²/ΔE, where r² is the squared dipole as a mean over x, y and z, with e² = 14.400 eV Å, V = 908.38 Å³ and w each point's weight with its spins. That gives 2.816, against 2.816 from VASP. Up to 20 eV, where both runs are complete, this sum is 2.683 on the coarser mesh and 2.682 on the finer. The table shows how this sum and the oscillator strengths build up with the transitions' energy.

| Up to (eV) | ε₁(0) so far | Electrons' worth of strength |
| --- | --- | --- |
| 2 | 1.016 | 0.03 |
| 3 | 1.136 | 0.52 |
| 4 | 1.263 | 1.60 |
| 5 | 1.411 | 3.57 |
| 6 | 1.526 | 5.83 |
| 7 | 1.597 | 7.81 |
| 8 | 1.686 | 11.13 |
| 9 | 1.775 | 15.34 |
| 10 | 1.861 | 20.48 |
| 12 | 2.042 | 34.93 |
| 14 | 2.244 | 57.67 |
| 16 | 2.461 | 89.53 |
| 18 | 2.606 | 116.88 |
| 20 | 2.682 | 134.79 |
| 22 | 2.727 | 147.85 |
| 24 | 2.760 | 159.34 |
| 26 | 2.787 | 170.10 |
| 28 | 2.803 | 178.09 |
| 30 | 2.811 | 182.49 |
| all | 2.816 | 185.83 |

A complete set of bands would give about the cell's 480 electrons, so 294 are missing, all in transitions above 24.29 eV. One electron's strength at the energy ΔE adds (4π e² ħ²/mV)/ΔE² = 1.52 eV²/ΔE² to the static permittivity. So the permittivity here is too low, by at most 294 × 1.52/24.29² = 0.76, and by less as far as those transitions lie higher.

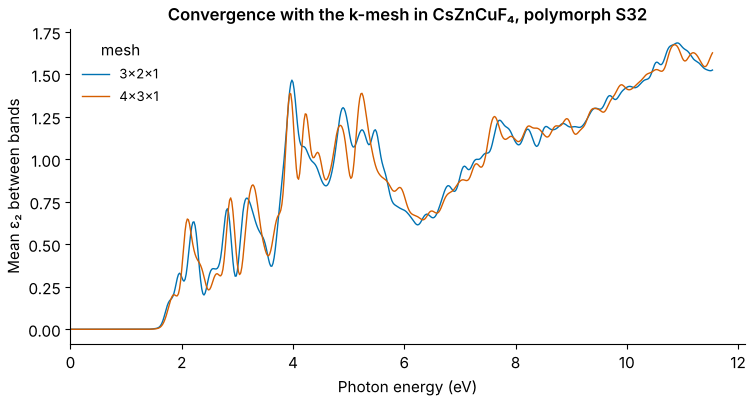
The mean ε₂ of transitions between bands on each k-mesh, as calculated, with no shift and no further smoothing.

#### The gap

The band edges were sought on the finer mesh and in a further run at the held density, at Γ and at the band edges' own points. These are VASP's levels in eV round the gap, where the edges and the least direct gap lie.

```
 k-point     2 :       0.5000    0.0000    0.0000
  band No.  band energies     occupation
    239       2.3198      2.00000
    240       2.4842      2.00000
    241       4.4980      0.00000
    242       4.5607      0.00000
 k-point     1 :       0.0000    0.0000    0.0000
  band No.  band energies     occupation
    239       2.3280      2.00000
    240       2.4042      2.00000
    241       3.9471      0.00000
    242       4.1682      0.00000
```

So r²SCAN+rVV10 has the valence top at (0.5, 0, 0) and the conduction bottom at Γ, and its gap is 3.9471 − 2.4842 = 1.463 eV. The least direct gap is 1.543 eV, at Γ.

A semilocal functional tends to make gaps too narrow, so the levels were calculated again in the hybrid HSE06. A gap needs fewer k-points than a spectrum does. It was run at 500 eV on a 3×2×1 mesh, with the band edges' own points added at no weight where the mesh lacks them. r²SCAN was run first with the same settings and no rVV10, to give the starting orbitals and a gap to compare with.

```
 k-point     5 :       0.5000    0.0000    0.0000
  band No.  band energies     occupation
    239       2.3532      2.00000
    240       2.5118      2.00000
    241       4.5431      0.00000
    242       4.6013      0.00000
 k-point     1 :       0.0000    0.0000    0.0000
  band No.  band energies     occupation
    239       2.3551      2.00000
    240       2.4327      2.00000
    241       3.9996      0.00000
    242       4.2136      0.00000
```

Its gap is 3.9996 − 2.5118 = 1.488 eV, and its least direct gap among these few points 1.567 eV. The hybrid then took these settings and cycles.

```
ENCUT = 500
NBANDS = 264
GGA = PE
LHFCALC = True
HFSCREEN = 0.20787
PRECFOCK = Fast
```

```
       N       E                     dE             d eps       ncg     rms          rms(c)
DAV:   1    -0.289825706593E+03   -0.28983E+03   -0.56989E+00  4704   0.562E+01    0.290E+01
DAV:   2    -0.289906077113E+03   -0.80371E-01   -0.23227E+00  4044   0.931E+00    0.286E+01
DAV:   3    -0.289893735536E+03    0.12342E-01   -0.31440E-01  4512   0.336E+00    0.240E+01
DAV:   4    -0.289895432662E+03   -0.16971E-02   -0.56941E-02  4056   0.189E+00    0.184E+01
DAV:   5    -0.289890109597E+03    0.53231E-02   -0.98085E-03  2196   0.925E-01    0.139E+01
DAV:   6    -0.289887852674E+03    0.22569E-02   -0.47419E-03  2292   0.444E-01    0.105E+01
DAV:   7    -0.289886788778E+03    0.10639E-02   -0.17832E-03  1668   0.253E-01    0.803E+00
DAV:   8    -0.289886187369E+03    0.60141E-03   -0.10077E-03  1536   0.276E-01    0.613E+00
DAV:   9    -0.289885934304E+03    0.25307E-03   -0.11598E-03  1536   0.205E-01
   1 F= -.28988593E+03 E0= -.28988593E+03  d E =-.600181E-27
```

These are its levels at every point that was run.

```
 k-point     1 :       0.0000    0.0000    0.0000
  band No.  band energies     occupation
    239       1.3708      2.00000
    240       1.4563      2.00000
    241       4.4304      0.00000
    242       4.6438      0.00000
 k-point     2 :       0.3333    0.0000    0.0000
  band No.  band energies     occupation
    239       1.3699      2.00000
    240       1.5245      2.00000
    241       4.7579      0.00000
    242       4.9237      0.00000
 k-point     3 :       0.0000    0.5000    0.0000
  band No.  band energies     occupation
    239       1.3803      2.00000
    240       1.4037      2.00000
    241       5.0126      0.00000
    242       5.0992      0.00000
 k-point     4 :       0.3333    0.5000    0.0000
  band No.  band energies     occupation
    239       1.3765      2.00000
    240       1.4525      2.00000
    241       5.1522      0.00000
    242       5.1843      0.00000
 k-point     5 :       0.5000    0.0000    0.0000
  band No.  band energies     occupation
    239       1.3864      2.00000
    240       1.5368      2.00000
    241       5.0154      0.00000
    242       5.0731      0.00000
```

The valence top lies at (0.5, 0, 0) and the conduction bottom at Γ, so the gap is 4.4304 − 1.5368 = 2.894 eV. Among these points the least direct gap is 2.974 eV, at Γ. At the same settings the hybrid thus changes the gap by +1.406 eV. Those settings, with no rVV10, a lower cutoff and fewer points, take the gap from r²SCAN+rVV10's 1.463 to 1.488 eV, which no error bar here covers. Against the gap of the spectrum's own bands, HSE06's lies 2.8936 − 1.4629 = 1.4307 eV higher. Moving all their empty levels up by that puts their least direct gap at 1.543 + 1.431 = 2.97 eV.

For an error bar both were run again on a 2×2×1 mesh. First r²SCAN, then HSE06:

```
 k-point     2 :       0.5000    0.0000    0.0000
  band No.  band energies     occupation
    239       2.3516      2.00000
    240       2.5125      2.00000
    241       4.5437      0.00000
    242       4.6023      0.00000
 k-point     1 :       0.0000    0.0000    0.0000
  band No.  band energies     occupation
    239       2.3568      2.00000
    240       2.4334      2.00000
    241       4.0002      0.00000
    242       4.2147      0.00000
```

```
 k-point     2 :       0.5000    0.0000    0.0000
  band No.  band energies     occupation
    239       1.3845      2.00000
    240       1.5366      2.00000
    241       5.0155      0.00000
    242       5.0729      0.00000
 k-point     1 :       0.0000    0.0000    0.0000
  band No.  band energies     occupation
    239       1.3701      2.00000
    240       1.4562      2.00000
    241       4.4312      0.00000
    242       4.6442      0.00000
```

Here the gaps are 4.0002 − 2.5125 = 1.488 eV and 4.4312 − 1.5366 = 2.895 eV, so the hybrid's change is +1.407 eV. HSE06's gaps on the two meshes differ by |2.8936 − 2.8946| = 0.0010 eV.

Spin–orbit coupling was left out, since no p, d or f shell of arsenic or a heavier element makes up 5% of either band edge.

#### Which transitions are allowed

A transition's oscillator strength along an axis is f = ΔE |r|² / (ħ²/2m), with r the dipole between its two states, read from VASP's file WAVEDER. It is added up over degenerate levels, for one spin. ħ²/2m is 3.810 eV Å². Here and below, physical constants are CODATA's. V1 is the highest filled band and C1 the lowest empty one. Here a transition counts as allowed if f reaches 0.05 along some axis, as forbidden if it stays under 0.001, and as weak in between. These are the lowest at the points of the further run, among those from at most the 11 highest filled bands to at most the 7 lowest empty ones, with r²SCAN+rVV10's own energies.

At Γ:

| ΔE (eV) | From | To | r² along x, y, z (Å²) | f along x | f along y | f along z | Kind |
| --- | --- | --- | --- | --- | --- | --- | --- |
| 1.543 | V1 (Cu d 84% and F p 10%) | C1 (Cu d 51%, F p 13% and Cu s 11%) | 0.0001, 0.0051, 0.0005 | 0.0000 | 0.0021 | 0.0002 | weak |
| 1.619 | V2 (Cu d 85% and F p 11%) | C1 (Cu d 51%, F p 13% and Cu s 11%) | 0.0087, 0.0002, 0.0000 | 0.0037 | 0.0001 | 0.0000 | weak |
| 1.721 | V3 (Cu d 80% and F p 10%) | C1 (Cu d 51%, F p 13% and Cu s 11%) | 0.0000, 0.0021, 0.0001 | 0.0000 | 0.0009 | 0.0000 | forbidden |
| 1.764 | V1 (Cu d 84% and F p 10%) | C2 (Cu d 51%, F p 16% and Cu s 12%) | 0.0018, 0.0751, 0.2123 | 0.0008 | 0.0348 | 0.0983 | allowed |
| 1.834 | V4 (Cu d 83% and F p 11%) | C1 (Cu d 51%, F p 13% and Cu s 11%) | 0.0000, 0.0017, 0.0106 | 0.0000 | 0.0008 | 0.0051 | weak |
| 1.840 | V2 (Cu d 85% and F p 11%) | C2 (Cu d 51%, F p 16% and Cu s 12%) | 0.1201, 0.0023, 0.0027 | 0.0580 | 0.0011 | 0.0013 | allowed |
| 1.942 | V3 (Cu d 80% and F p 10%) | C2 (Cu d 51%, F p 16% and Cu s 12%) | 0.0006, 0.0241, 0.0086 | 0.0003 | 0.0123 | 0.0044 | weak |
| 2.027 | V5 (Cu d 91%) | C1 (Cu d 51%, F p 13% and Cu s 11%) | 0.0000, 0.0001, 0.0001 | 0.0000 | 0.0000 | 0.0000 | forbidden |
| 2.055 | V4 (Cu d 83% and F p 11%) | C2 (Cu d 51%, F p 16% and Cu s 12%) | 0.0000, 0.0017, 0.0047 | 0.0000 | 0.0009 | 0.0025 | weak |
| 2.230 | V6 (Cu d 92%) | C1 (Cu d 51%, F p 13% and Cu s 11%) | 0.0003, 0.0000, 0.0000 | 0.0002 | 0.0000 | 0.0000 | forbidden |
| 2.248 | V5 (Cu d 91%) | C2 (Cu d 51%, F p 16% and Cu s 12%) | 0.0000, 0.0043, 0.0013 | 0.0000 | 0.0026 | 0.0008 | weak |
| 2.276 | V7 (Cu d 91%) | C1 (Cu d 51%, F p 13% and Cu s 11%) | 0.0000, 0.0006, 0.0001 | 0.0000 | 0.0003 | 0.0001 | forbidden |

At (0.5, 0, 0):

| ΔE (eV) | From | To | r² along x, y, z (Å²) | f along x | f along y | f along z | Kind |
| --- | --- | --- | --- | --- | --- | --- | --- |
| 2.014 | V1 (Cu d 84% and F p 12%) | C1 (Cu d 44%, F p 22% and Cu s 15%) | 0.0010, 0.0001, 0.0001 | 0.0005 | 0.0000 | 0.0000 | forbidden |
| 2.076 | V1 (Cu d 84% and F p 12%) | C2 (Cu d 45%, F p 21% and Cu s 15%) | 0.0007, 0.1260, 0.1490 | 0.0004 | 0.0687 | 0.0812 | allowed |
| 2.130 | V1 (Cu d 84% and F p 12%) | C3 (Cu d 42%, F p 22% and Cu s 15%) | 0.0002, 0.0552, 0.0882 | 0.0001 | 0.0308 | 0.0493 | weak |
| 2.178 | V2 (Cu d 79% and F p 11%) | C1 (Cu d 44%, F p 22% and Cu s 15%) | 0.0001, 0.0000, 0.0000 | 0.0001 | 0.0000 | 0.0000 | forbidden |
| 2.241 | V2 (Cu d 79% and F p 11%) | C2 (Cu d 45%, F p 21% and Cu s 15%) | 0.0753, 0.0003, 0.0005 | 0.0443 | 0.0001 | 0.0003 | weak |
| 2.294 | V2 (Cu d 79% and F p 11%) | C3 (Cu d 42%, F p 22% and Cu s 15%) | 0.0291, 0.0001, 0.0003 | 0.0175 | 0.0001 | 0.0002 | weak |
| 2.397 | V3 (Cu d 87%) | C1 (Cu d 44%, F p 22% and Cu s 15%) | 0.0001, 0.0000, 0.0003 | 0.0001 | 0.0000 | 0.0002 | forbidden |
| 2.422 | V4 (Cu d 82% and F p 11%) | C1 (Cu d 44%, F p 22% and Cu s 15%) | 0.0000, 0.0857, 0.1224 | 0.0000 | 0.0545 | 0.0778 | allowed |
| 2.460 | V3 (Cu d 87%) | C2 (Cu d 45%, F p 21% and Cu s 15%) | 0.1689, 0.0000, 0.0000 | 0.1090 | 0.0000 | 0.0000 | allowed |
| 2.484 | V4 (Cu d 82% and F p 11%) | C2 (Cu d 45%, F p 21% and Cu s 15%) | 0.0000, 0.0002, 0.0003 | 0.0000 | 0.0001 | 0.0002 | forbidden |
| 2.513 | V3 (Cu d 87%) | C3 (Cu d 42%, F p 22% and Cu s 15%) | 0.0642, 0.0000, 0.0000 | 0.0424 | 0.0000 | 0.0000 | weak |
| 2.538 | V4 (Cu d 82% and F p 11%) | C3 (Cu d 42%, F p 22% and Cu s 15%) | 0.0038, 0.0001, 0.0001 | 0.0025 | 0.0001 | 0.0001 | weak |

The lowest transition, at Γ, goes from Cu d 84% and F p 10% to Cu d 51%, F p 13% and Cu s 11%. It is weak, with f = 0.002 along y. The lowest allowed one at the points listed lies 0.221 eV higher, at Γ.

#### The spectrum

These are rows of VASP's imaginary part, every 0.1 eV and then every 0.5, on the 4×3×1 mesh, from just under the gap, before any shift.

```
  frequency dependent IMAGINARY DIELECTRIC FUNCTION (independent particle, no local field effects) density-density
     E(ev)      X         Y         Z
    1.300000    0.000000    0.000008    0.000001
    1.400000    0.000051    0.000399    0.000040
    1.500000    0.001532    0.003000    0.000433
    1.600000    0.008173    0.010290    0.009702
    1.700000    0.022133    0.047402    0.100490
    1.800000    0.100055    0.136563    0.268663
    1.900000    0.154810    0.167069    0.291157
    2.000000    0.366845    0.224162    0.522806
    2.100000    0.533563    0.433979    0.974796
    2.200000    0.379982    0.393422    0.710174
    2.300000    0.495402    0.216388    0.473249
    2.400000    0.403721    0.145685    0.351310
    2.500000    0.364420    0.095912    0.244122
    2.600000    0.428523    0.163575    0.364074
    2.700000    0.301628    0.237823    0.411135
    2.800000    0.265445    0.483476    0.939262
    2.900000    0.181380    0.595906    1.410662
    3.000000    0.125707    0.354674    0.679012
    3.100000    0.472146    0.330131    0.432729
    3.200000    1.323828    0.379588    0.504719
    3.300000    1.702507    0.422058    0.443497
    3.400000    1.017006    0.410855    0.547290
    3.500000    0.603611    0.288148    0.513067
    3.600000    0.777790    0.224687    0.366287
    3.700000    1.093586    0.380504    0.433727
    3.800000    1.514299    0.395451    0.383238
    3.900000    2.926978    0.337816    0.499273
    4.000000    2.693764    0.401331    0.545771
    4.100000    1.636556    0.385783    0.604304
    4.200000    2.174863    0.613247    0.919602
    4.300000    1.821213    0.702036    0.818986
    4.400000    1.594136    0.671438    0.812893
    4.500000    1.380607    0.694331    0.912546
    4.600000    1.160812    0.592019    0.875960
    4.700000    1.227600    0.655402    1.049361
    4.800000    1.246645    0.813300    1.451960
    4.900000    1.324547    0.745168    1.437551
    5.000000    1.075657    0.636069    1.134765
    5.100000    1.063612    0.684642    1.226207
    5.200000    1.760507    0.763282    1.533376
    5.300000    1.694912    0.764246    1.455329
    5.400000    1.031857    0.846367    1.407628
    5.500000    0.952293    0.774305    1.126434
    5.600000    1.010050    0.630890    1.019865
    5.700000    1.032932    0.608698    0.980436
    5.800000    0.982738    0.589897    0.871132
    5.900000    1.007216    0.589184    0.888945
    6.000000    0.989449    0.593127    0.760948
    6.100000    1.006159    0.499012    0.571828
    6.200000    0.903318    0.552760    0.544837
    6.300000    0.745980    0.669910    0.534207
    6.400000    0.706352    0.736953    0.545220
    6.500000    0.711900    0.805230    0.566815
    6.600000    0.675945    0.777678    0.614156
    6.700000    0.715250    0.809925    0.717723
    6.800000    0.672817    0.934830    0.792482
    6.900000    0.614661    1.021989    0.833452
    7.000000    0.701488    1.076532    0.835152
    7.100000    0.704714    1.108959    0.821454
    7.200000    0.739191    1.151971    0.827483
    7.300000    0.778097    1.310909    0.821042
    7.400000    0.753127    1.344253    0.784762
    7.500000    0.777584    1.558487    0.958560
    7.600000    0.837868    1.773125    1.132178
    7.700000    0.789184    1.651688    1.147506
    7.800000    0.775236    1.464778    1.113471
    7.900000    0.849531    1.421916    1.121085
    8.000000    0.911081    1.317542    1.120186
    8.100000    0.947219    1.306630    1.090378
    8.200000    1.017748    1.396525    1.144178
    8.300000    0.957726    1.418220    1.202587
    8.400000    0.980764    1.383007    1.175890
    8.500000    0.968713    1.360654    1.115265
    8.600000    0.921548    1.402046    1.097987
    8.700000    0.977685    1.390432    1.201856
    8.800000    1.108622    1.263487    1.205418
    8.900000    1.190844    1.324003    1.201194
    9.000000    1.086089    1.382670    1.120215
    9.100000    1.033550    1.385169    1.040145
    9.200000    1.100828    1.377031    1.065601
    9.300000    1.184767    1.353582    1.205061
    9.400000    1.160974    1.417472    1.317418
    9.500000    1.103372    1.442139    1.330114
    9.600000    1.139738    1.450524    1.251471
    9.700000    1.245877    1.497427    1.286861
    9.800000    1.280411    1.518413    1.369565
    9.900000    1.387726    1.550696    1.377749
   10.000000    1.359125    1.498481    1.394744
   10.100000    1.399038    1.453133    1.405937
   10.200000    1.525063    1.435175    1.389828
   10.300000    1.552707    1.457448    1.429920
   10.400000    1.536942    1.509747    1.447914
   10.500000    1.517716    1.554223    1.514966
   10.600000    1.504533    1.518191    1.546673
   10.700000    1.518561    1.624446    1.518053
   10.800000    1.591880    1.775852    1.602350
   10.900000    1.554500    1.850601    1.611983
   11.000000    1.480481    1.755001    1.548192
   11.100000    1.544551    1.683320    1.556557
   11.200000    1.602730    1.688700    1.598495
   11.300000    1.531189    1.702573    1.537204
   11.400000    1.482558    1.605294    1.548437
   11.500000    1.608066    1.556235    1.636362
   12.000000    1.702471    1.732345    1.740185
   12.500000    1.941654    1.950582    1.852688
   13.000000    2.042548    1.945333    1.835162
   13.500000    2.348296    2.165016    2.162052
   14.000000    2.937570    2.110327    2.817452
   14.500000    2.782658    2.470463    2.987027
   15.000000    2.261216    2.677955    2.626824
   15.500000    2.057311    2.432527    2.275096
   16.000000    2.175973    2.385262    1.990249
   16.500000    2.070159    2.317626    2.230884
   17.000000    1.886355    2.110708    2.032949
   17.500000    1.639213    1.710307    1.562873
   18.000000    1.410234    1.534212    1.406420
   18.500000    1.344280    1.244600    1.227360
   19.000000    1.063806    1.110332    1.097885
   19.500000    0.943379    0.953359    0.964362
   20.000000    0.886235    0.889571    0.944484
   20.500000    0.844767    0.802487    0.822958
   21.000000    0.736877    0.710094    0.713797
   21.500000    0.636776    0.688791    0.644445
   22.000000    0.646420    0.646932    0.655086
   22.500000    0.599675    0.612872    0.600204
   23.000000    0.619549    0.558721    0.625619
   23.500000    0.590069    0.550717    0.576986
```

Every transition under 30 eV was moved up by the 1.431 eV that brings the gap to HSE06's, with its dipole kept, and ε₁ was found again. That takes the mean static permittivity from 2.82 to 2.53, with principal values from 2.37 to 2.63.

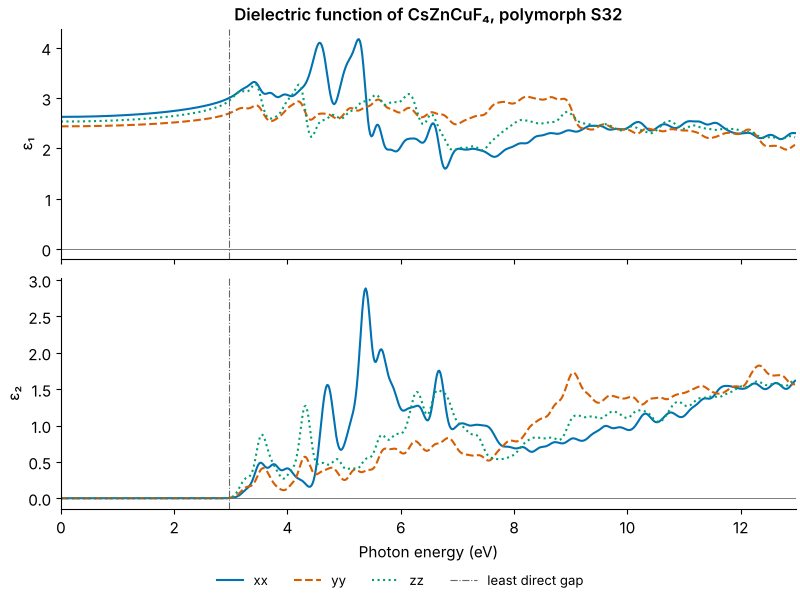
The real (top) and imaginary (bottom) diagonal parts of the dielectric tensor from independent transitions in r²SCAN+rVV10, moved up by 1.43 eV to HSE06's gap, smoothed by 0.05 eV.

The table gives the tensor that results, in the axes above, each value as a mean over 0.02 eV. The complex index is n + ik = √ε, the absorption coefficient is α = 4πk/λ, and the reflectance face on is |(√ε − 1)/(√ε + 1)|². In the table n, k and α are those of the mean of the tensor's diagonal, and R is the mean over its three principal polarisations.

| Energy (eV) | ε₁ xx | ε₁ yy | ε₁ zz | ε₁ xy | ε₁ xz | ε₁ yz | ε₂ xx | ε₂ yy | ε₂ zz | ε₂ xy | ε₂ xz | ε₂ yz | n | k | α (1/µm) | R (%) |
| --- | --- | --- | --- | --- | --- | --- | --- | --- | --- | --- | --- | --- | --- | --- | --- | --- |
| 0.0 | 2.63 | 2.44 | 2.53 | 0.00 | 0.00 | -0.11 | 0.00 | 0.00 | 0.00 | 0.00 | 0.00 | 0.00 | 1.591 | 0.000 | 0.00 | 5.2 |
| 0.5 | 2.63 | 2.44 | 2.54 | 0.00 | 0.00 | -0.11 | 0.00 | 0.00 | 0.00 | 0.00 | 0.00 | 0.00 | 1.593 | 0.000 | 0.00 | 5.2 |
| 1.0 | 2.65 | 2.46 | 2.56 | 0.00 | 0.00 | -0.12 | 0.00 | 0.00 | 0.00 | 0.00 | 0.00 | 0.00 | 1.598 | 0.000 | 0.00 | 5.3 |
| 1.5 | 2.69 | 2.48 | 2.59 | 0.00 | 0.00 | -0.13 | 0.00 | 0.00 | 0.00 | 0.00 | 0.00 | 0.00 | 1.608 | 0.000 | 0.00 | 5.4 |
| 2.0 | 2.74 | 2.52 | 2.64 | 0.00 | 0.00 | -0.15 | 0.00 | 0.00 | 0.00 | 0.00 | 0.00 | 0.00 | 1.623 | 0.000 | 0.00 | 5.6 |
| 2.1 | 2.76 | 2.52 | 2.66 | 0.00 | 0.00 | -0.15 | 0.00 | 0.00 | 0.00 | 0.00 | 0.00 | 0.00 | 1.627 | 0.000 | 0.00 | 5.7 |
| 2.2 | 2.78 | 2.54 | 2.67 | 0.00 | 0.00 | -0.16 | 0.00 | 0.00 | 0.00 | 0.00 | 0.00 | 0.00 | 1.631 | 0.000 | 0.00 | 5.8 |
| 2.3 | 2.79 | 2.55 | 2.69 | 0.00 | 0.00 | -0.17 | 0.00 | 0.00 | 0.00 | 0.00 | 0.00 | 0.00 | 1.636 | 0.000 | 0.00 | 5.8 |
| 2.4 | 2.81 | 2.56 | 2.71 | 0.00 | 0.00 | -0.17 | 0.00 | 0.00 | 0.00 | 0.00 | 0.00 | 0.00 | 1.642 | 0.000 | 0.00 | 5.9 |
| 2.5 | 2.84 | 2.57 | 2.74 | 0.00 | 0.00 | -0.18 | 0.00 | 0.00 | 0.00 | 0.00 | 0.00 | 0.00 | 1.648 | 0.000 | 0.00 | 6.0 |
| 2.6 | 2.86 | 2.59 | 2.76 | 0.00 | 0.00 | -0.20 | 0.00 | 0.00 | 0.00 | 0.00 | 0.00 | 0.00 | 1.655 | 0.000 | 0.00 | 6.1 |
| 2.7 | 2.89 | 2.61 | 2.80 | 0.00 | 0.00 | -0.21 | 0.00 | 0.00 | 0.00 | 0.00 | 0.00 | 0.00 | 1.663 | 0.000 | 0.00 | 6.2 |
| 2.8 | 2.92 | 2.64 | 2.84 | 0.00 | 0.00 | -0.23 | 0.00 | 0.00 | 0.00 | 0.00 | 0.00 | 0.00 | 1.673 | 0.000 | 0.00 | 6.3 |
| 2.9 | 2.96 | 2.67 | 2.89 | 0.00 | 0.00 | -0.26 | 0.00 | 0.00 | 0.00 | 0.00 | 0.00 | 0.00 | 1.685 | 0.000 | 0.00 | 6.5 |
| 3.0 | 3.02 | 2.71 | 2.97 | 0.00 | 0.00 | -0.30 | 0.01 | 0.01 | 0.00 | 0.00 | 0.00 | 0.00 | 1.702 | 0.002 | 0.05 | 6.7 |
| 3.1 | 3.09 | 2.77 | 3.10 | -0.01 | 0.01 | -0.37 | 0.01 | 0.03 | 0.06 | 0.00 | 0.00 | -0.04 | 1.727 | 0.011 | 0.34 | 7.1 |
| 3.2 | 3.18 | 2.82 | 3.15 | 0.00 | 0.00 | -0.40 | 0.07 | 0.11 | 0.23 | -0.01 | 0.01 | -0.15 | 1.747 | 0.039 | 1.27 | 7.4 |
| 3.3 | 3.22 | 2.78 | 3.10 | -0.01 | 0.00 | -0.32 | 0.14 | 0.17 | 0.30 | -0.01 | 0.01 | -0.21 | 1.743 | 0.058 | 1.94 | 7.4 |
| 3.4 | 3.35 | 2.84 | 3.30 | 0.00 | 0.00 | -0.40 | 0.26 | 0.17 | 0.35 | -0.02 | 0.01 | -0.18 | 1.781 | 0.073 | 2.52 | 7.9 |
| 3.5 | 3.22 | 2.86 | 3.20 | 0.01 | -0.02 | -0.38 | 0.54 | 0.37 | 0.89 | -0.03 | 0.02 | -0.45 | 1.767 | 0.170 | 6.03 | 8.1 |
| 3.6 | 3.04 | 2.63 | 2.65 | 0.03 | -0.03 | -0.10 | 0.42 | 0.43 | 0.83 | -0.01 | 0.01 | -0.43 | 1.674 | 0.167 | 6.10 | 6.9 |
| 3.7 | 3.14 | 2.52 | 2.58 | 0.02 | -0.02 | -0.06 | 0.44 | 0.28 | 0.54 | 0.02 | -0.02 | -0.28 | 1.662 | 0.126 | 4.71 | 6.5 |
| 3.8 | 2.99 | 2.58 | 2.63 | 0.00 | 0.00 | -0.09 | 0.48 | 0.16 | 0.40 | 0.02 | -0.02 | -0.22 | 1.657 | 0.105 | 4.03 | 6.3 |
| 3.9 | 3.06 | 2.66 | 2.74 | 0.00 | 0.00 | -0.13 | 0.35 | 0.10 | 0.25 | 0.01 | -0.01 | -0.14 | 1.681 | 0.070 | 2.77 | 6.5 |
| 4.0 | 3.06 | 2.81 | 2.98 | 0.00 | 0.00 | -0.28 | 0.44 | 0.13 | 0.31 | 0.00 | -0.01 | -0.17 | 1.720 | 0.085 | 3.45 | 7.1 |
| 4.1 | 3.02 | 2.87 | 3.05 | 0.00 | 0.00 | -0.32 | 0.33 | 0.22 | 0.41 | 0.00 | 0.00 | -0.26 | 1.729 | 0.092 | 3.84 | 7.3 |
| 4.2 | 3.15 | 2.98 | 3.37 | 0.00 | 0.00 | -0.47 | 0.26 | 0.37 | 0.67 | 0.00 | 0.00 | -0.45 | 1.783 | 0.122 | 5.18 | 8.2 |
| 4.3 | 3.23 | 2.76 | 2.91 | 0.00 | 0.00 | -0.13 | 0.22 | 0.64 | 1.44 | 0.00 | -0.01 | -0.89 | 1.737 | 0.221 | 9.61 | 8.6 |
| 4.4 | 3.49 | 2.52 | 2.10 | 0.00 | 0.01 | 0.35 | 0.12 | 0.43 | 0.93 | 0.00 | 0.00 | -0.54 | 1.651 | 0.149 | 6.65 | 7.2 |
| 4.5 | 3.98 | 2.66 | 2.40 | 0.00 | 0.00 | 0.20 | 0.32 | 0.30 | 0.42 | -0.01 | 0.01 | -0.24 | 1.739 | 0.100 | 4.55 | 7.4 |
| 4.6 | 4.18 | 2.70 | 2.57 | 0.01 | -0.01 | 0.12 | 1.10 | 0.38 | 0.51 | -0.01 | 0.00 | -0.25 | 1.784 | 0.185 | 8.64 | 8.3 |
| 4.7 | 3.48 | 2.69 | 2.58 | 0.02 | -0.01 | 0.10 | 1.70 | 0.39 | 0.45 | -0.01 | 0.00 | -0.17 | 1.725 | 0.246 | 11.70 | 8.0 |
| 4.8 | 2.76 | 2.63 | 2.70 | 0.02 | -0.01 | -0.02 | 1.22 | 0.44 | 0.49 | 0.02 | -0.02 | -0.20 | 1.656 | 0.216 | 10.52 | 6.9 |
| 4.9 | 3.07 | 2.57 | 2.59 | -0.01 | 0.01 | 0.04 | 0.63 | 0.34 | 0.57 | 0.02 | -0.02 | -0.29 | 1.664 | 0.153 | 7.60 | 6.6 |
| 5.0 | 3.56 | 2.68 | 2.61 | -0.02 | 0.02 | 0.08 | 0.70 | 0.22 | 0.39 | 0.00 | -0.01 | -0.21 | 1.722 | 0.127 | 6.43 | 7.3 |
| 5.1 | 3.79 | 2.83 | 2.74 | 0.00 | 0.03 | 0.05 | 1.03 | 0.32 | 0.42 | -0.02 | 0.01 | -0.21 | 1.774 | 0.166 | 8.59 | 8.1 |
| 5.2 | 4.03 | 2.75 | 2.77 | 0.01 | 0.01 | 0.05 | 1.25 | 0.42 | 0.40 | 0.00 | 0.03 | -0.14 | 1.795 | 0.193 | 10.15 | 8.5 |
| 5.3 | 4.30 | 2.77 | 2.94 | 0.00 | -0.01 | -0.08 | 2.41 | 0.33 | 0.45 | -0.01 | 0.03 | -0.16 | 1.849 | 0.287 | 15.44 | 9.9 |
| 5.4 | 2.66 | 2.83 | 2.92 | 0.02 | -0.04 | -0.05 | 3.12 | 0.40 | 0.57 | -0.01 | 0.01 | -0.28 | 1.720 | 0.396 | 21.68 | 10.1 |
| 5.5 | 2.10 | 2.88 | 3.02 | 0.02 | -0.02 | -0.04 | 1.84 | 0.37 | 0.55 | 0.01 | -0.02 | -0.25 | 1.656 | 0.278 | 15.50 | 8.1 |
| 5.6 | 2.65 | 3.01 | 3.08 | 0.01 | 0.00 | -0.04 | 1.98 | 0.53 | 0.83 | 0.01 | -0.02 | -0.37 | 1.737 | 0.321 | 18.23 | 9.1 |
| 5.7 | 1.98 | 2.87 | 2.83 | 0.02 | 0.00 | 0.13 | 2.02 | 0.71 | 0.88 | 0.01 | -0.01 | -0.32 | 1.642 | 0.366 | 21.17 | 8.6 |
| 5.8 | 2.00 | 2.79 | 2.91 | 0.01 | 0.00 | 0.04 | 1.60 | 0.66 | 0.77 | 0.03 | -0.02 | -0.19 | 1.632 | 0.310 | 18.20 | 7.6 |
| 5.9 | 1.91 | 2.75 | 2.92 | -0.01 | 0.01 | -0.03 | 1.48 | 0.70 | 0.90 | 0.02 | -0.01 | -0.27 | 1.620 | 0.317 | 18.97 | 7.5 |
| 6.0 | 2.03 | 2.70 | 2.92 | 0.00 | 0.00 | -0.03 | 1.18 | 0.62 | 0.87 | 0.01 | 0.00 | -0.31 | 1.620 | 0.274 | 16.67 | 6.9 |
| 6.1 | 2.20 | 2.80 | 3.07 | -0.01 | 0.00 | -0.02 | 1.23 | 0.61 | 0.96 | 0.01 | -0.01 | -0.35 | 1.664 | 0.281 | 17.39 | 7.5 |
| 6.2 | 2.19 | 2.80 | 3.08 | -0.01 | 0.02 | -0.03 | 1.24 | 0.78 | 1.34 | 0.00 | 0.00 | -0.46 | 1.674 | 0.335 | 21.04 | 8.0 |
| 6.3 | 2.19 | 2.64 | 2.66 | 0.00 | 0.01 | 0.14 | 1.30 | 0.78 | 1.51 | 0.00 | 0.02 | -0.52 | 1.622 | 0.369 | 23.53 | 7.9 |
| 6.4 | 2.06 | 2.60 | 2.41 | -0.01 | -0.01 | 0.23 | 1.17 | 0.67 | 1.24 | 0.00 | 0.00 | -0.40 | 1.570 | 0.327 | 21.18 | 6.8 |
| 6.5 | 2.36 | 2.72 | 2.70 | 0.00 | 0.01 | 0.07 | 1.00 | 0.64 | 1.10 | -0.01 | 0.00 | -0.37 | 1.634 | 0.280 | 18.42 | 7.1 |
| 6.6 | 2.60 | 2.70 | 2.62 | 0.01 | 0.01 | 0.16 | 1.55 | 0.76 | 1.51 | 0.00 | 0.00 | -0.61 | 1.669 | 0.381 | 25.50 | 8.7 |
| 6.7 | 1.81 | 2.68 | 2.32 | 0.00 | 0.01 | 0.37 | 1.86 | 0.75 | 1.46 | 0.00 | 0.02 | -0.57 | 1.568 | 0.433 | 29.39 | 8.6 |
| 6.8 | 1.52 | 2.65 | 2.14 | 0.00 | -0.01 | 0.51 | 1.15 | 0.84 | 1.45 | 0.00 | 0.01 | -0.51 | 1.499 | 0.382 | 26.30 | 7.2 |
| 6.9 | 1.88 | 2.50 | 1.93 | 0.01 | -0.02 | 0.58 | 0.91 | 0.81 | 1.22 | 0.00 | 0.00 | -0.31 | 1.488 | 0.329 | 23.04 | 6.2 |
| 7.0 | 2.01 | 2.47 | 2.00 | 0.00 | -0.01 | 0.48 | 1.02 | 0.67 | 1.03 | 0.02 | -0.01 | -0.23 | 1.500 | 0.302 | 21.42 | 5.8 |
| 7.1 | 1.98 | 2.55 | 2.01 | -0.01 | 0.00 | 0.49 | 1.04 | 0.60 | 0.99 | 0.01 | -0.01 | -0.22 | 1.505 | 0.292 | 20.99 | 5.8 |
| 7.2 | 1.97 | 2.59 | 2.01 | -0.01 | 0.00 | 0.48 | 0.99 | 0.60 | 0.90 | 0.00 | -0.01 | -0.18 | 1.506 | 0.275 | 20.06 | 5.6 |
| 7.3 | 2.00 | 2.64 | 2.06 | 0.00 | 0.00 | 0.47 | 1.01 | 0.58 | 0.87 | 0.00 | 0.00 | -0.19 | 1.519 | 0.271 | 20.04 | 5.7 |
| 7.4 | 1.96 | 2.65 | 1.95 | 0.00 | 0.00 | 0.56 | 1.00 | 0.60 | 0.84 | 0.00 | 0.00 | -0.18 | 1.504 | 0.271 | 20.31 | 5.6 |
| 7.5 | 1.93 | 2.67 | 1.99 | 0.00 | 0.00 | 0.56 | 1.00 | 0.53 | 0.61 | 0.01 | 0.00 | -0.04 | 1.502 | 0.237 | 18.05 | 5.2 |
| 7.6 | 1.84 | 2.84 | 2.14 | 0.00 | 0.00 | 0.50 | 0.95 | 0.52 | 0.55 | 0.00 | 0.00 | -0.04 | 1.524 | 0.221 | 17.00 | 5.3 |
| 7.7 | 1.83 | 2.91 | 2.24 | 0.00 | 0.00 | 0.52 | 0.79 | 0.64 | 0.54 | 0.00 | 0.00 | -0.02 | 1.540 | 0.213 | 16.63 | 5.3 |
| 7.8 | 1.94 | 2.93 | 2.33 | 0.00 | 0.00 | 0.53 | 0.70 | 0.71 | 0.54 | 0.00 | 0.00 | 0.02 | 1.564 | 0.208 | 16.42 | 5.5 |
| 7.9 | 2.01 | 2.91 | 2.41 | 0.00 | 0.00 | 0.52 | 0.72 | 0.80 | 0.56 | 0.00 | 0.00 | 0.07 | 1.578 | 0.220 | 17.58 | 5.7 |
| 8.0 | 2.04 | 2.88 | 2.50 | 0.00 | 0.00 | 0.51 | 0.68 | 0.78 | 0.59 | 0.00 | 0.00 | 0.10 | 1.587 | 0.216 | 17.50 | 5.8 |
| 8.1 | 2.11 | 2.97 | 2.57 | 0.00 | 0.00 | 0.52 | 0.70 | 0.79 | 0.68 | 0.00 | 0.00 | 0.14 | 1.612 | 0.224 | 18.36 | 6.2 |
| 8.2 | 2.09 | 3.04 | 2.56 | 0.00 | 0.00 | 0.51 | 0.70 | 0.89 | 0.78 | 0.00 | 0.00 | 0.21 | 1.619 | 0.244 | 20.30 | 6.4 |
| 8.3 | 2.16 | 3.01 | 2.54 | 0.00 | 0.00 | 0.44 | 0.62 | 1.01 | 0.82 | 0.00 | 0.00 | 0.27 | 1.622 | 0.251 | 21.15 | 6.4 |
| 8.4 | 2.26 | 2.99 | 2.49 | 0.00 | 0.00 | 0.39 | 0.68 | 1.05 | 0.84 | 0.00 | 0.00 | 0.25 | 1.628 | 0.264 | 22.47 | 6.6 |
| 8.5 | 2.25 | 2.96 | 2.49 | 0.00 | 0.00 | 0.41 | 0.71 | 1.11 | 0.82 | 0.00 | 0.00 | 0.26 | 1.625 | 0.270 | 23.30 | 6.6 |
| 8.6 | 2.30 | 3.00 | 2.52 | 0.00 | 0.00 | 0.39 | 0.72 | 1.12 | 0.83 | 0.00 | 0.00 | 0.30 | 1.638 | 0.271 | 23.64 | 6.8 |
| 8.7 | 2.30 | 3.02 | 2.52 | 0.00 | 0.00 | 0.36 | 0.78 | 1.29 | 0.84 | 0.00 | 0.00 | 0.34 | 1.643 | 0.295 | 25.97 | 7.0 |
| 8.8 | 2.28 | 2.95 | 2.58 | 0.00 | 0.00 | 0.35 | 0.76 | 1.32 | 0.78 | 0.00 | 0.00 | 0.36 | 1.640 | 0.291 | 25.97 | 7.0 |
| 8.9 | 2.35 | 3.01 | 2.74 | 0.00 | 0.00 | 0.33 | 0.75 | 1.47 | 0.88 | 0.00 | 0.00 | 0.44 | 1.672 | 0.310 | 27.92 | 7.6 |
| 9.0 | 2.36 | 2.83 | 2.70 | 0.00 | 0.00 | 0.24 | 0.83 | 1.73 | 1.09 | 0.01 | 0.00 | 0.52 | 1.663 | 0.366 | 33.39 | 8.0 |
| 9.1 | 2.32 | 2.48 | 2.56 | 0.00 | 0.00 | 0.09 | 0.81 | 1.72 | 1.15 | 0.00 | 0.00 | 0.54 | 1.612 | 0.381 | 35.12 | 7.6 |
| 9.2 | 2.37 | 2.39 | 2.49 | 0.00 | 0.00 | -0.01 | 0.78 | 1.50 | 1.12 | 0.00 | 0.00 | 0.45 | 1.595 | 0.355 | 33.08 | 7.2 |
| 9.3 | 2.45 | 2.39 | 2.49 | 0.00 | 0.00 | -0.04 | 0.82 | 1.44 | 1.12 | 0.00 | 0.00 | 0.37 | 1.602 | 0.352 | 33.15 | 7.2 |
| 9.4 | 2.45 | 2.36 | 2.45 | 0.00 | 0.00 | -0.05 | 0.90 | 1.35 | 1.13 | 0.01 | 0.00 | 0.30 | 1.595 | 0.353 | 33.62 | 7.1 |
| 9.5 | 2.45 | 2.45 | 2.44 | -0.01 | 0.00 | 0.01 | 0.93 | 1.30 | 1.09 | 0.00 | 0.00 | 0.25 | 1.602 | 0.345 | 33.25 | 7.1 |
| 9.6 | 2.42 | 2.50 | 2.49 | -0.01 | 0.01 | 0.03 | 1.01 | 1.37 | 1.12 | -0.01 | 0.00 | 0.32 | 1.612 | 0.362 | 35.20 | 7.3 |
| 9.7 | 2.36 | 2.42 | 2.45 | 0.01 | 0.01 | -0.07 | 0.96 | 1.42 | 1.19 | -0.01 | 0.00 | 0.36 | 1.597 | 0.374 | 36.74 | 7.3 |
| 9.8 | 2.40 | 2.38 | 2.38 | 0.01 | 0.00 | -0.16 | 0.97 | 1.39 | 1.19 | 0.01 | 0.01 | 0.27 | 1.589 | 0.372 | 37.00 | 7.2 |
| 9.9 | 2.37 | 2.37 | 2.35 | 0.00 | 0.00 | -0.14 | 0.98 | 1.37 | 1.14 | 0.00 | 0.01 | 0.17 | 1.581 | 0.368 | 36.90 | 7.0 |
| 10.0 | 2.39 | 2.38 | 2.40 | 0.01 | 0.00 | -0.12 | 0.93 | 1.38 | 1.09 | 0.00 | 0.01 | 0.14 | 1.587 | 0.357 | 36.14 | 7.0 |
| 10.1 | 2.49 | 2.32 | 2.46 | 0.00 | 0.00 | -0.10 | 0.95 | 1.41 | 1.17 | 0.01 | 0.01 | 0.08 | 1.600 | 0.368 | 37.66 | 7.3 |
| 10.2 | 2.54 | 2.28 | 2.38 | 0.00 | 0.00 | -0.03 | 1.07 | 1.31 | 1.22 | 0.00 | 0.00 | 0.06 | 1.594 | 0.375 | 38.80 | 7.2 |
| 10.3 | 2.45 | 2.40 | 2.35 | 0.00 | 0.00 | 0.02 | 1.19 | 1.29 | 1.20 | 0.00 | 0.00 | 0.09 | 1.595 | 0.383 | 40.00 | 7.3 |
| 10.4 | 2.33 | 2.38 | 2.29 | 0.00 | -0.01 | 0.00 | 1.12 | 1.38 | 1.16 | 0.01 | 0.00 | 0.13 | 1.576 | 0.387 | 40.83 | 7.1 |
| 10.5 | 2.39 | 2.37 | 2.34 | -0.01 | -0.01 | 0.00 | 1.03 | 1.37 | 1.05 | 0.01 | 0.00 | 0.10 | 1.580 | 0.364 | 38.70 | 6.9 |
| 10.6 | 2.48 | 2.33 | 2.46 | -0.01 | 0.00 | 0.05 | 1.07 | 1.40 | 1.05 | 0.00 | 0.00 | 0.11 | 1.600 | 0.367 | 39.41 | 7.2 |
| 10.7 | 2.48 | 2.36 | 2.55 | 0.00 | 0.00 | 0.06 | 1.17 | 1.34 | 1.16 | 0.00 | 0.00 | 0.16 | 1.615 | 0.378 | 41.02 | 7.5 |
| 10.8 | 2.40 | 2.39 | 2.53 | 0.00 | 0.01 | 0.02 | 1.19 | 1.41 | 1.29 | 0.00 | 0.01 | 0.21 | 1.612 | 0.401 | 43.91 | 7.7 |
| 10.9 | 2.41 | 2.37 | 2.43 | 0.00 | -0.01 | -0.02 | 1.12 | 1.43 | 1.34 | 0.01 | 0.01 | 0.21 | 1.602 | 0.405 | 44.74 | 7.6 |
| 11.0 | 2.50 | 2.35 | 2.37 | 0.00 | -0.01 | -0.07 | 1.12 | 1.44 | 1.28 | 0.00 | 0.00 | 0.21 | 1.603 | 0.399 | 44.47 | 7.6 |
| 11.1 | 2.55 | 2.35 | 2.45 | 0.00 | 0.00 | -0.11 | 1.22 | 1.48 | 1.26 | 0.00 | 0.00 | 0.16 | 1.618 | 0.408 | 45.94 | 7.9 |
| 11.2 | 2.53 | 2.33 | 2.46 | 0.00 | 0.00 | -0.10 | 1.27 | 1.51 | 1.35 | 0.00 | 0.00 | 0.11 | 1.619 | 0.425 | 48.20 | 8.1 |
| 11.3 | 2.54 | 2.28 | 2.41 | 0.00 | 0.00 | -0.08 | 1.36 | 1.56 | 1.38 | 0.00 | 0.00 | 0.12 | 1.613 | 0.444 | 50.82 | 8.2 |
| 11.4 | 2.46 | 2.20 | 2.40 | 0.00 | 0.00 | -0.11 | 1.38 | 1.51 | 1.38 | 0.00 | 0.00 | 0.10 | 1.597 | 0.446 | 51.51 | 8.0 |
| 11.5 | 2.51 | 2.21 | 2.37 | 0.00 | -0.01 | -0.11 | 1.37 | 1.46 | 1.41 | 0.01 | 0.00 | 0.04 | 1.599 | 0.441 | 51.46 | 8.0 |
| 11.6 | 2.51 | 2.24 | 2.36 | 0.00 | -0.01 | -0.07 | 1.49 | 1.43 | 1.39 | 0.00 | 0.00 | 0.02 | 1.604 | 0.448 | 52.72 | 8.1 |
| 11.7 | 2.40 | 2.30 | 2.40 | 0.00 | -0.01 | -0.05 | 1.55 | 1.45 | 1.41 | 0.00 | 0.00 | 0.00 | 1.605 | 0.458 | 54.27 | 8.2 |
| 11.8 | 2.34 | 2.31 | 2.38 | 0.00 | 0.00 | 0.01 | 1.55 | 1.51 | 1.45 | 0.01 | -0.01 | -0.02 | 1.602 | 0.469 | 56.10 | 8.3 |
| 11.9 | 2.30 | 2.29 | 2.39 | 0.00 | 0.00 | 0.08 | 1.52 | 1.55 | 1.49 | 0.01 | -0.01 | 0.02 | 1.598 | 0.475 | 57.32 | 8.4 |
| 12.0 | 2.29 | 2.28 | 2.34 | -0.01 | 0.00 | 0.10 | 1.50 | 1.52 | 1.55 | 0.00 | 0.00 | 0.08 | 1.592 | 0.479 | 58.28 | 8.3 |
| 12.1 | 2.31 | 2.38 | 2.31 | 0.00 | -0.01 | 0.10 | 1.51 | 1.57 | 1.51 | 0.00 | 0.00 | 0.15 | 1.601 | 0.478 | 58.64 | 8.4 |
| 12.2 | 2.30 | 2.36 | 2.33 | -0.01 | -0.01 | 0.03 | 1.58 | 1.74 | 1.58 | 0.01 | 0.00 | 0.21 | 1.609 | 0.508 | 62.78 | 8.9 |
| 12.3 | 2.20 | 2.23 | 2.25 | -0.01 | 0.00 | -0.04 | 1.57 | 1.83 | 1.62 | -0.01 | -0.01 | 0.14 | 1.583 | 0.529 | 65.92 | 8.9 |
| 12.4 | 2.21 | 2.05 | 2.20 | 0.00 | 0.00 | 0.03 | 1.49 | 1.80 | 1.57 | 0.00 | -0.01 | 0.12 | 1.556 | 0.520 | 65.41 | 8.6 |
| 12.5 | 2.28 | 2.05 | 2.23 | 0.00 | 0.01 | 0.03 | 1.51 | 1.69 | 1.55 | 0.01 | 0.00 | 0.20 | 1.563 | 0.507 | 64.18 | 8.4 |
| 12.6 | 2.25 | 2.05 | 2.22 | -0.01 | 0.00 | -0.03 | 1.60 | 1.69 | 1.59 | 0.00 | 0.01 | 0.22 | 1.563 | 0.520 | 66.38 | 8.6 |
| 12.7 | 2.17 | 2.04 | 2.17 | -0.01 | 0.00 | -0.06 | 1.56 | 1.70 | 1.56 | 0.00 | 0.00 | 0.20 | 1.547 | 0.520 | 66.88 | 8.5 |
| 12.8 | 2.23 | 1.95 | 2.22 | 0.00 | -0.01 | -0.08 | 1.48 | 1.65 | 1.53 | 0.00 | 0.00 | 0.19 | 1.545 | 0.503 | 65.22 | 8.2 |
| 12.9 | 2.32 | 2.03 | 2.25 | 0.00 | -0.01 | -0.07 | 1.56 | 1.55 | 1.61 | 0.01 | 0.00 | 0.18 | 1.566 | 0.503 | 65.72 | 8.4 |
| 13.0 | 2.26 | 2.10 | 2.17 | -0.01 | -0.01 | -0.08 | 1.66 | 1.62 | 1.64 | 0.00 | 0.00 | 0.22 | 1.565 | 0.523 | 68.97 | 8.7 |
| 13.5 | 2.29 | 2.10 | 2.32 | -0.01 | -0.01 | -0.17 | 1.77 | 1.72 | 1.78 | -0.01 | -0.01 | 0.11 | 1.594 | 0.552 | 75.48 | 9.4 |
| 14.0 | 2.15 | 2.01 | 2.17 | 0.00 | 0.00 | -0.22 | 1.95 | 1.96 | 1.90 | 0.00 | -0.01 | 0.08 | 1.578 | 0.614 | 87.13 | 10.2 |
| 14.5 | 2.16 | 1.91 | 2.25 | -0.01 | -0.01 | -0.16 | 2.09 | 1.94 | 1.92 | -0.01 | 0.00 | -0.04 | 1.581 | 0.627 | 92.22 | 10.4 |
| 15.0 | 2.41 | 1.78 | 2.45 | 0.00 | 0.00 | -0.19 | 2.52 | 2.15 | 2.26 | -0.01 | -0.01 | 0.04 | 1.645 | 0.702 | 106.72 | 12.2 |
| 15.5 | 1.54 | 1.91 | 1.66 | 0.00 | 0.00 | -0.11 | 3.01 | 2.17 | 2.80 | 0.00 | -0.02 | -0.14 | 1.560 | 0.853 | 134.06 | 14.3 |
| 16.0 | 1.12 | 1.64 | 1.14 | -0.01 | 0.02 | -0.05 | 2.80 | 2.57 | 3.02 | 0.01 | -0.02 | -0.22 | 1.480 | 0.944 | 153.14 | 16.0 |
| 16.5 | 0.72 | 1.08 | 0.67 | 0.00 | 0.02 | 0.08 | 2.26 | 2.65 | 2.60 | 0.00 | 0.02 | -0.24 | 1.315 | 0.952 | 159.26 | 16.1 |
| 17.0 | 0.67 | 0.86 | 0.49 | -0.02 | 0.01 | 0.12 | 2.09 | 2.46 | 2.22 | 0.00 | 0.01 | 0.04 | 1.230 | 0.916 | 157.82 | 15.4 |
| 17.5 | 0.36 | 0.47 | 0.56 | -0.01 | 0.02 | 0.20 | 2.16 | 2.33 | 1.99 | 0.01 | 0.02 | 0.05 | 1.156 | 0.934 | 165.64 | 16.3 |
| 18.0 | 0.33 | 0.30 | 0.38 | 0.02 | -0.01 | -0.16 | 2.11 | 2.25 | 2.27 | -0.02 | 0.02 | -0.04 | 1.134 | 0.974 | 177.73 | 17.6 |
| 18.5 | 0.03 | -0.01 | -0.01 | -0.01 | -0.01 | 0.11 | 1.87 | 2.08 | 1.99 | 0.01 | 0.01 | 0.14 | 0.996 | 0.994 | 186.40 | 20.0 |
| 19.0 | 0.00 | -0.15 | -0.05 | 0.00 | 0.00 | -0.07 | 1.61 | 1.70 | 1.57 | 0.00 | 0.00 | 0.02 | 0.884 | 0.919 | 177.03 | 19.5 |
| 19.5 | -0.01 | -0.18 | -0.07 | 0.00 | 0.00 | -0.02 | 1.38 | 1.52 | 1.41 | 0.00 | -0.01 | -0.06 | 0.822 | 0.872 | 172.42 | 19.4 |
| 20.0 | -0.07 | -0.11 | -0.03 | 0.00 | 0.00 | 0.04 | 1.34 | 1.22 | 1.18 | 0.01 | 0.00 | 0.00 | 0.768 | 0.811 | 164.49 | 18.8 |
| 20.5 | 0.02 | -0.05 | 0.04 | 0.00 | 0.01 | 0.00 | 1.08 | 1.12 | 1.09 | 0.00 | 0.00 | 0.02 | 0.741 | 0.738 | 153.33 | 17.1 |
| 21.0 | 0.05 | -0.02 | 0.02 | 0.00 | 0.00 | -0.01 | 0.93 | 0.92 | 0.94 | 0.00 | 0.01 | -0.02 | 0.690 | 0.676 | 143.82 | 16.7 |
| 21.5 | 0.07 | 0.06 | 0.05 | 0.00 | 0.00 | 0.00 | 0.85 | 0.90 | 0.92 | 0.00 | 0.00 | -0.02 | 0.691 | 0.645 | 140.53 | 15.6 |
| 22.0 | 0.11 | 0.08 | 0.11 | 0.00 | 0.00 | 0.02 | 0.83 | 0.77 | 0.82 | 0.00 | 0.00 | 0.01 | 0.675 | 0.597 | 133.19 | 14.7 |
| 22.5 | 0.13 | 0.13 | 0.13 | 0.00 | 0.00 | 0.01 | 0.73 | 0.69 | 0.70 | 0.00 | 0.00 | 0.02 | 0.651 | 0.543 | 123.85 | 13.8 |
| 23.0 | 0.22 | 0.20 | 0.21 | 0.00 | 0.00 | 0.00 | 0.64 | 0.68 | 0.65 | 0.00 | 0.00 | 0.01 | 0.670 | 0.489 | 113.88 | 11.5 |
| 23.5 | 0.27 | 0.22 | 0.26 | 0.00 | 0.00 | 0.00 | 0.66 | 0.63 | 0.65 | 0.00 | 0.00 | 0.02 | 0.686 | 0.473 | 112.55 | 10.5 |
| 24.0 | 0.30 | 0.23 | 0.29 | 0.00 | 0.00 | -0.01 | 0.61 | 0.60 | 0.60 | 0.00 | 0.00 | 0.01 | 0.684 | 0.440 | 107.11 | 9.7 |
| 24.5 | 0.29 | 0.29 | 0.26 | 0.00 | 0.00 | -0.02 | 0.61 | 0.56 | 0.61 | 0.00 | 0.00 | 0.01 | 0.683 | 0.434 | 107.68 | 9.5 |
| 25.0 | 0.29 | 0.33 | 0.32 | 0.00 | 0.00 | -0.02 | 0.58 | 0.56 | 0.58 | 0.00 | 0.00 | 0.00 | 0.694 | 0.411 | 104.17 | 8.7 |

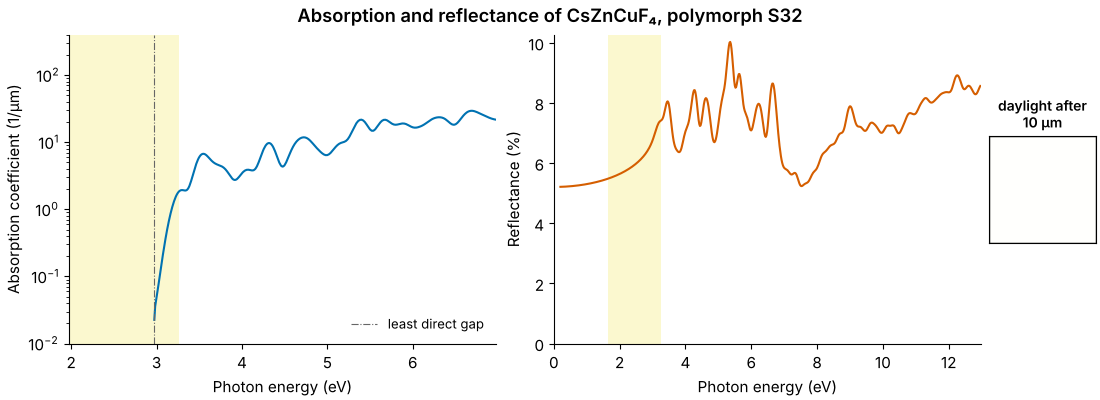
The absorption coefficient of the mean permittivity (left), and the reflectance face on as a mean over polarisations, smoothed by 0.05 eV (middle), moved up by 1.43 eV to HSE06's gap. Yellow marks the visible range. The square is the colour of daylight after 10 µm of the crystal, with no loss to reflection.

Daylight that has passed 10 µm of the crystal has the CIELAB coordinates L* 100, a* -1, b* 1, which is colourless. With no shift it has L* 0, a* 0, b* 0, which is black. Daylight and the eye are the CIE's standards, D65 and the observer of 1931. Excitons, which are left out, absorb below the gap, and so could colour it.

These are the most prominent peaks of the mean ε₂ between bands below 13 eV, after smoothing by 0.1 eV. The shares are those of the transitions within 0.25 eV of each, by the shells on which they start and end.

| Energy (eV) | ε₂ | Largest shares |
| --- | --- | --- |
| 3.58 | 0.51 | Cu d → Cu d 40%, Cu d → F p 17% and Cu d → Cu s 12% |
| 4.72 | 0.73 | Cu d → Cu d 24%, Cu d → F p 17% and Cu d → Cu p 12% |
| 5.42 | 1.13 | Cu d → Cu d 19%, Cu d → Cu p 19% and Cu d → F p 17% |
| 6.68 | 1.24 | Cu d → Cu p 14%, Cu d → F p 14% and Cu d → Cs d 11% |

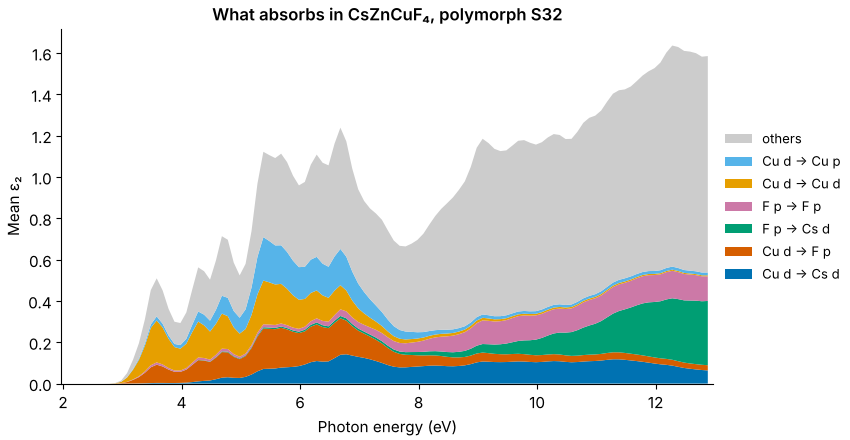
The mean ε₂, moved up by 1.43 eV to HSE06's gap, smoothed by 0.1 eV and split by the shells on which its transitions start and end. The shares are those at the coarser mesh's points, by the states' weights in the atoms' spheres.

#### Energy loss and films

A fast electron loses energy in proportion to −Im(1/ε), which peaks at a plasmon, where ε₁ passes through zero. A peak at which ε₁ stays far from zero comes from transitions between bands, and the main plasmon can lie above the range shown. Local fields, which are left out, move such peaks, and transitions above 30 eV count here only by their static part.

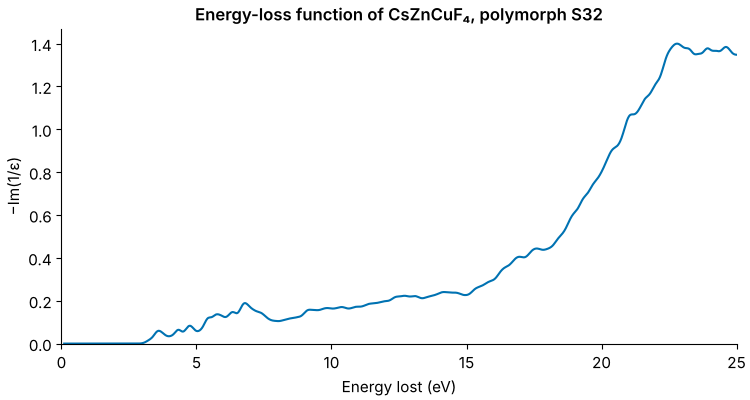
The loss function of the mean permittivity, as fast electrons would see it at small angles, moved up by 1.43 eV to HSE06's gap, smoothed by 0.1 eV.

A free-standing film of thickness d passes the share |(1 − r²) e^(iδ) / (1 − r² e^(2iδ))|² of the light, with r = (√ε − 1)/(√ε + 1) and δ = 2π √ε d/λ. The table gives it in %, for the mean permittivity.

| Wavelength (nm) | 50 nm | 200 nm | 1000 nm |
| --- | --- | --- | --- |
| 193 | 35.1 | 1.7 | 0.0 |
| 248 | 62.0 | 24.3 | 0.1 |
| 355 | 57.0 | 28.2 | 0.3 |
| 405 | 76.1 | 79.9 | 65.6 |
| 486 | 82.7 | 81.7 | 91.1 |
| 589 | 87.0 | 97.4 | 79.7 |
| 656 | 89.1 | 100.0 | 99.0 |
| 1064 | 95.3 | 82.3 | 100.0 |
| 1550 | 97.7 | 82.1 | 99.2 |
| 2500 | 99.1 | 89.3 | 88.2 |

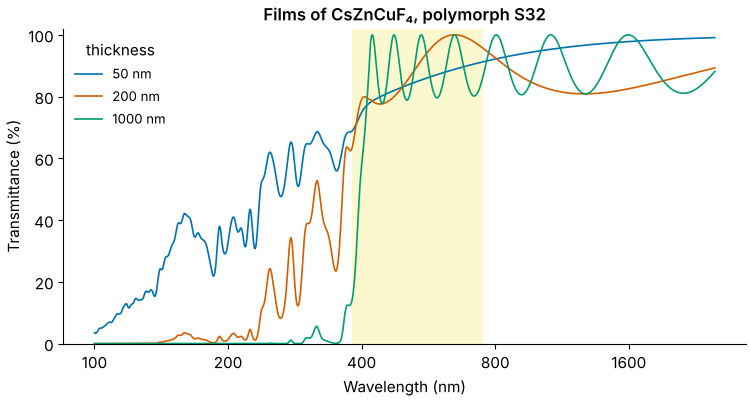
The transmittance of free-standing films of fine grains, with their interference fringes, moved up by 1.43 eV to HSE06's gap. Yellow marks the visible range.

#### Refractive index

Under the gap the principal indices are the roots of the tensor's eigenvalues, and the birefringence is the greatest less the least. The lattice's part, which lowers the index in the infrared, is left out.

| Wavelength (nm) | Least | Middle | Greatest | Mean | Birefringence |
| --- | --- | --- | --- | --- | --- |
| 486 | 1.568 | 1.688 | 1.695 | 1.650 | 0.127 |
| 589 | 1.558 | 1.661 | 1.661 | 1.627 | 0.104 |
| 656 | 1.554 | 1.650 | 1.652 | 1.619 | 0.098 |
| 1064 | 1.544 | 1.626 | 1.632 | 1.601 | 0.087 |
| 1550 | 1.541 | 1.619 | 1.626 | 1.595 | 0.084 |
| 2500 | 1.540 | 1.616 | 1.623 | 1.593 | 0.083 |
| 5000 | 1.539 | 1.614 | 1.621 | 1.591 | 0.082 |

The Abbe number is (n₅₈₉ − 1)/(n₄₈₆ − n₆₅₆) = 0.6266/0.03185 = 20. Infrared phonons and excitons, which are missing, would both lower it.

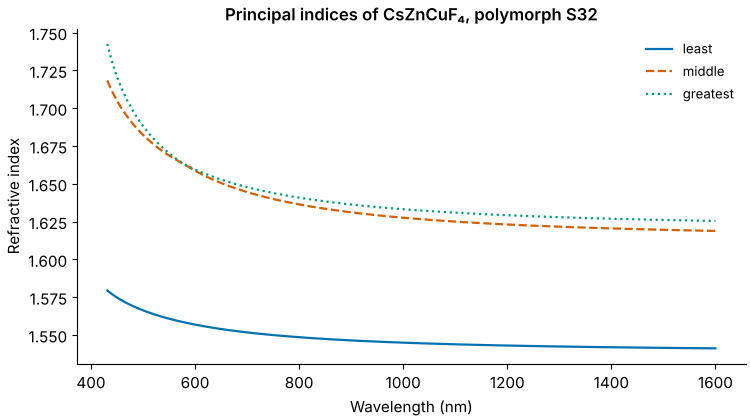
The three principal refractive indices where the crystal doesn't absorb by direct transitions, moved up by 1.43 eV to HSE06's gap. The lattice's part is left out.

Up to 2.23 eV the mean permittivity fits Sellmeier's form n² = 2.0393 + 0.4935 λ²/(λ² − 0.06570), with λ in µm, and misses by 8.9e-05 as a root mean square. From it come the group index, n − λ dn/dλ, and the dispersion of the group velocity, λ³/(2πc²) d²n/dλ². The lattice's part, which turns the dispersion negative in the infrared, is left out.

| Wavelength (nm) | Index | Group index | Dispersion (fs²/mm) |
| --- | --- | --- | --- |
| 589 | 1.627 | 1.715 | 354 |
| 656 | 1.619 | 1.684 | 277 |
| 1064 | 1.601 | 1.621 | 123 |
| 1550 | 1.596 | 1.605 | 76 |
| 2500 | 1.593 | 1.596 | 45 |

#### Excitons

The gap is indirect, so this is the exciton between the two band edges, and not the one that light makes directly. The band structure's run gave the edges' curvatures along x, y and z, as inverse masses in units of the free electron's: 0.115, 0.231, 0.000 for holes and 0.808, 1.291, 0.525 for electrons. Their means are 0.115 and 0.875, so the reduced mass is μ = 1/(0.115 + 0.875) = 1.010. With the electronic permittivity ε = 2.53, the hydrogen model binds an exciton by 13.606 eV × μ/ε² = 2142 meV, at a radius of 0.529 Å × ε/μ = 1.3 Å. That radius is under 8 Å, the least at which the model is trusted here, so the number only says that the exciton is tightly bound.

#### As a solar absorber

A film of thickness d with a mirror behind it absorbs the share 1 − exp(−2αd) of each energy in the standard spectrum AM1.5G (ASTM G173, 1000 W/m²), which gives its short-circuit current J. Its dark current is taken as the emission of a perfect absorber with its gap of 2.8936 eV, without spin–orbit coupling, at 300 K: J₀ = 2πq (kT)³ (x² + 2x + 2) exp(−x)/(h³c²) = 8.56e-43 mA/cm², with q the electron's charge and x the gap over kT. So a weak edge lowers the current, and isn't allowed to raise the open-circuit voltage, V = kT ln(J/J₀ + 1)/q. The efficiency is the greatest power on the diode's curve, J × V × the fill factor, over the sunlight's. All the sunlight above the gap would give 2.5 mA/cm² and 5.9%, which is Shockley and Queisser's limit. Defects, reflection and transport are left out.

| Thickness (nm) | J (mA/cm²) | Share of the light above the gap (%) | V (V) | Fill factor | Efficiency (%) |
| --- | --- | --- | --- | --- | --- |
| 50 | 0.33 | 13 | 2.476 | 0.942 | 0.8 |
| 100 | 0.56 | 23 | 2.489 | 0.943 | 1.3 |
| 200 | 0.85 | 34 | 2.500 | 0.943 | 2.0 |
| 500 | 1.20 | 48 | 2.509 | 0.943 | 2.8 |
| 1000 | 1.40 | 56 | 2.513 | 0.943 | 3.3 |
| 2000 | 1.56 | 63 | 2.516 | 0.943 | 3.7 |
| 5000 | 1.75 | 71 | 2.519 | 0.943 | 4.2 |

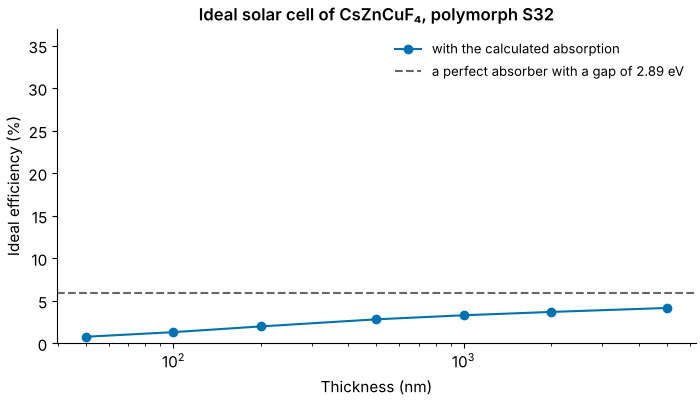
An ideal solar cell's efficiency against the film's thickness, with two passes of the light and a perfect absorber's dark current.

#### Error bars

Each value was found again from the coarser mesh's spectrum, and with the gap raised by its own error bar. Its error bar is the root of the sum of the two changes' squares. That covers the sampling of the Brillouin zone alone, and not along a₃, where both meshes have the same count. The last column has each value with r²SCAN+rVV10's own gap, and so shows how much it hangs on the functional. Neither covers excitons, local fields or the lattice's motion.

|  | Finer mesh | Coarser mesh | Gap raised by its error bar | ± | With no shift |
| --- | --- | --- | --- | --- | --- |
| Mean electronic permittivity after the shift | 2.533 | 2.533 | 2.533 | 0.001 | 2.816 |
| Least principal permittivity | 2.368 | 2.369 | 2.368 | 0.001 | 2.563 |
| Greatest principal permittivity | 2.627 | 2.627 | 2.626 | 0.001 | 2.946 |
| Mean index at 589 nm | 1.6266 | 1.6268 | 1.6265 | 0.0003 | – |
| Birefringence at 589 nm without local fields | 0.1036 | 0.1036 | 0.1036 | 0.0000 | – |
| Abbe number | 19.7 | 19.6 | 19.7 | 0.1 | – |
| Energy at which absorption first reaches 1 per µm (eV) | 3.176 | 3.144 | 3.177 | 0.033 | 1.827 |
| Absorption 0.5 eV above the least direct gap (1/µm) | 5.10 | 2.91 | 5.10 | 2.19 | 2.94 |
| Absorption 1 eV above the least direct gap (1/µm) | 3.13 | 4.13 | 3.13 | 0.99 | 1.96 |
| Ideal solar efficiency of a 500 nm film (%) | 2.83 | 3.03 | 2.82 | 0.20 | 19.88 |
| Ideal solar efficiency of a 2 µm film (%) | 3.70 | 3.92 | 3.69 | 0.23 | 25.02 |
| Solar limit of a perfect absorber with the same gap (%) | 5.91 | 5.91 | 5.90 | 0.01 | 32.57 |
| Reflectance at 589 nm (%) | 5.70 | 5.70 | 5.70 | 0.00 | 8.29 |

The error bar of HSE06's gaps is the 0.0010 eV between its two meshes, and covers the mesh alone.

#### Limits

The least gap is 0.08 eV under the least direct one, and absorption between the two, which needs a phonon, is left out.

The shift rests on HSE06. Another hybrid can give another gap, which the error bars don't cover.

The exciton's radius is too small for the hydrogen model, so its binding is only a rough size.

Local fields differ between the axes, so they can change the birefringence by far more than its error bar here. A self-consistent response to a field includes them, and this spectrum doesn't.

Gaussians at a few k-points give the absorption just above the edge as separate bumps, and what they spill under the least direct gap is cut from ε₂ but kept in ε₁. So the onset and any thin film's efficiency are rough.



Further known sources of error: the limited number of empty bands.

## Carrier masses of CsZnCuF4 (S32)

The bands are VASP's, in r²SCAN, with a Hubbard U where the polymorph has one.

The values are those of state S32, which stands for the polymorph.

### The bands

The cell, in Å, is the one relaxed in r²SCAN+rVV10, with 56 atoms. Tensors below are in its Cartesian frame, directions in square brackets are the nearest short multiples of its vectors, within 8°, and k-points are fractions of its reciprocal vectors.

```
    6.1933    -0.0262    -0.0055
   -0.0180     7.2773     0.1341
    0.0878     0.7837    20.1692
```

The density was found in r²SCAN without spin–orbit coupling, in VASP, with plane waves to 500 eV on a 4×4×2 mesh. rVV10, which serves the forces, is left out.

VASP printed these iterations, with the energy, its change and the residuals:

```
       N       E                     dE             d eps       ncg     rms          rms(c)
DAV:   1    -0.600308734603E+03   -0.60031E+03   -0.10961E+01 16725   0.185E+01    0.831E+00
DAV:   2    -0.600476300242E+03   -0.16757E+00   -0.49985E+00 16785   0.216E+01    0.901E+00
DAV:   3    -0.599940958225E+03    0.53534E+00   -0.12666E+00 15450   0.101E+01    0.303E+00
DAV:   4    -0.599952272875E+03   -0.11315E-01   -0.30010E-01 19710   0.261E+00    0.201E+00
DAV:   5    -0.599957217446E+03   -0.49446E-02   -0.97182E-02 18990   0.221E+00    0.133E+00
DAV:   6    -0.599951320264E+03    0.58972E-02   -0.39060E-02 18675   0.165E+00    0.427E-01
DAV:   7    -0.599950461524E+03    0.85874E-03   -0.10685E-02 17295   0.763E-01    0.219E-01
DAV:   8    -0.599950789306E+03   -0.32778E-03   -0.52427E-03 17085   0.317E-01    0.110E-01
DAV:   9    -0.599950877675E+03   -0.88369E-04   -0.88377E-04 10635   0.156E-01    0.101E-01
DAV:  10    -0.599950845064E+03    0.32611E-04   -0.13527E-04  8775   0.101E-01    0.469E-02
DAV:  11    -0.599950861014E+03   -0.15950E-04   -0.90890E-05  8730   0.100E-01    0.207E-02
DAV:  12    -0.599950866346E+03   -0.53315E-05   -0.81617E-05  7800   0.699E-02
   1 F= -.59995087E+03 E0= -.59995087E+03  d E =-.572425E-14
```

Transport needs the bands' slopes within a few kT of each edge, which a uniform mesh smooths over where a valley is narrow. So the levels were found on an 8×6×2 mesh, and its spacing was then halved, up to three times, wherever a band bends sharply near an edge. That gave 87 distinct k-points, 52 of them on the uniform mesh. 16 valence and 4 conduction bands come within 1.2 eV of the edges, and BoltzTraP2 fitted each by a Fourier series that reaches 91 Å in real space. The density, the levels and the fit took 5283 s on 60 CPUs (AMD EPYC).

These are the levels in eV that VASP returned at those k-points, beginning with the nearest to either edge. V1 is the highest valence level and C1 the lowest conduction level.

| k | V3 | V2 | V1 | C1 | C2 | C3 |
| --- | --- | --- | --- | --- | --- | --- |
| (0.5, 0, 0) | 2.1317 | 2.3545 | 2.5123 | 4.5424 | 4.6016 | 4.6602 |
| (0, 0, 0) | 2.2632 | 2.3557 | 2.4332 | 3.9990 | 4.2140 | 4.8292 |
| (0.5, 0, 0.5) | 2.1317 | 2.3545 | 2.5122 | 4.5434 | 4.6115 | 4.6486 |
| (0.375, 0, 0) | 2.1536 | 2.3447 | 2.5053 | 4.3643 | 4.5209 | 4.8372 |
| (0.375, 0, 0.5) | 2.1535 | 2.3447 | 2.5053 | 4.3705 | 4.5122 | 4.8367 |
| (0, 0, 0.25) | 2.2632 | 2.3557 | 2.4331 | 4.0095 | 4.1948 | 4.8506 |
| (0.062, 0, 0) | 2.2642 | 2.3446 | 2.4407 | 4.0112 | 4.2239 | 4.8425 |
| (0.5, 0.167, 0) | 2.1324 | 2.3550 | 2.4958 | 4.5805 | 4.6360 | 4.7019 |
| (0.5, 0.167, 0.5) | 2.1323 | 2.3549 | 2.4957 | 4.5812 | 4.6420 | 4.6945 |
| (0.062, 0, 0.25) | 2.2642 | 2.3446 | 2.4407 | 4.0213 | 4.2055 | 4.8626 |
| (0.062, 0, −0.25) | 2.2642 | 2.3445 | 2.4407 | 4.0213 | 4.2054 | 4.8626 |
| (0.375, −0.167, 0) | 2.1543 | 2.3467 | 2.4895 | 4.4289 | 4.5662 | 4.8508 |
| (0.375, −0.167, 0.5) | 2.1542 | 2.3467 | 2.4895 | 4.4337 | 4.5596 | 4.8502 |
| (0.375, 0.167, 0) | 2.1554 | 2.3464 | 2.4893 | 4.4309 | 4.5673 | 4.8504 |
| (0.375, 0.167, 0.5) | 2.1554 | 2.3464 | 2.4892 | 4.4356 | 4.5609 | 4.8497 |
| (0, 0, 0.5) | 2.2631 | 2.3557 | 2.4331 | 4.0221 | 4.1739 | 4.8728 |
| (0, 0.083, 0) | 2.2667 | 2.3567 | 2.4298 | 4.0240 | 4.2322 | 4.8503 |
| (0.25, 0, 0) | 2.2131 | 2.3223 | 2.4854 | 4.1778 | 4.3655 | 4.9756 |
| (0.25, 0, 0.5) | 2.2132 | 2.3223 | 2.4854 | 4.1906 | 4.3447 | 4.9826 |
| (0, 0.083, −0.25) | 2.2667 | 2.3567 | 2.4297 | 4.0307 | 4.2201 | 4.8639 |
| (0.062, 0, 0.5) | 2.2642 | 2.3445 | 2.4406 | 4.0334 | 4.1854 | 4.8833 |
| (0.062, −0.083, 0) | 2.2672 | 2.3456 | 2.4375 | 4.0358 | 4.2420 | 4.8627 |
| (0.062, 0.083, 0) | 2.2680 | 2.3452 | 2.4373 | 4.0360 | 4.2422 | 4.8630 |
| (0, 0.083, 0.25) | 2.2667 | 2.3567 | 2.4298 | 4.0371 | 4.2087 | 4.8753 |
| (0.188, 0, 0) | 2.2456 | 2.3150 | 2.4715 | 4.1034 | 4.3014 | 4.9338 |
| (0.188, 0, 0.25) | 2.2457 | 2.3150 | 2.4715 | 4.1111 | 4.2881 | 4.9447 |
| (0.188, 0, 0.5) | 2.2458 | 2.3149 | 2.4715 | 4.1200 | 4.2735 | 4.9555 |
| (0.188, 0, −0.25) | 2.2457 | 2.3149 | 2.4715 | 4.1112 | 4.2879 | 4.9447 |
| (0.25, −0.167, 0) | 2.2153 | 2.3278 | 2.4714 | 4.2610 | 4.4275 | 4.9949 |
| (0.25, −0.167, 0.5) | 2.2153 | 2.3278 | 2.4713 | 4.2705 | 4.4123 | 4.9974 |
| (0.25, 0.167, 0) | 2.2180 | 2.3263 | 2.4709 | 4.2625 | 4.4289 | 4.9961 |
| (0.25, 0.167, 0.5) | 2.2179 | 2.3264 | 2.4709 | 4.2721 | 4.4137 | 4.9986 |
| (0.062, −0.083, 0.25) | 2.2672 | 2.3456 | 2.4375 | 4.0422 | 4.2304 | 4.8756 |
| (0.062, 0.083, −0.25) | 2.2680 | 2.3451 | 2.4373 | 4.0425 | 4.2305 | 4.8759 |
| (0.188, −0.083, 0) | 2.2463 | 2.3170 | 2.4681 | 4.1262 | 4.3184 | 4.9478 |
| (0.188, −0.083, 0.25) | 2.2464 | 2.3169 | 2.4681 | 4.1310 | 4.3100 | 4.9549 |
| (0.188, −0.083, 0.5) | 2.2464 | 2.3169 | 2.4681 | 4.1416 | 4.2928 | 4.9667 |
| (0.188, −0.083, −0.25) | 2.2463 | 2.3170 | 2.4681 | 4.1359 | 4.3020 | 4.9597 |
| (0, 0.083, 0.5) | 2.2667 | 2.3567 | 2.4297 | 4.0455 | 4.1952 | 4.8895 |
| (0.125, 0, 0) | 2.2631 | 2.3235 | 2.4559 | 4.0467 | 4.2535 | 4.8800 |
| (0.5, 0.333, 0) | 2.1335 | 2.3558 | 2.4629 | 4.6628 | 4.7040 | 4.7987 |
| (0.5, 0.333, 0.5) | 2.1332 | 2.3558 | 2.4628 | 4.6633 | 4.7059 | 4.7958 |
| (0.062, −0.083, −0.25) | 2.2672 | 2.3456 | 2.4375 | 4.0486 | 4.2193 | 4.8861 |
| (0.062, 0.083, 0.25) | 2.2680 | 2.3452 | 2.4373 | 4.0487 | 4.2197 | 4.8865 |
| (0.375, −0.333, 0) | 2.1567 | 2.3502 | 2.4577 | 4.5815 | 4.6619 | 4.8811 |
| (0.375, −0.333, 0.5) | 2.1565 | 2.3502 | 2.4577 | 4.5843 | 4.6586 | 4.8804 |
| (0.375, 0.333, 0) | 2.1579 | 2.3495 | 2.4576 | 4.5844 | 4.6633 | 4.8803 |
| (0.375, 0.333, 0.5) | 2.1578 | 2.3495 | 2.4576 | 4.5871 | 4.6602 | 4.8795 |
| (0.125, 0, −0.25) | 2.2631 | 2.3234 | 2.4559 | 4.0560 | 4.2369 | 4.8966 |
| (0.125, 0, 0.5) | 2.2632 | 2.3233 | 2.4558 | 4.0667 | 4.2193 | 4.9134 |
| (0.125, 0, 0.25) | 2.2631 | 2.3234 | 2.4558 | 4.0558 | 4.2371 | 4.8966 |
| (0.062, −0.083, 0.5) | 2.2672 | 2.3456 | 2.4375 | 4.0566 | 4.2064 | 4.8995 |
| (0.062, 0.083, 0.5) | 2.2680 | 2.3452 | 2.4373 | 4.0568 | 4.2067 | 4.8998 |
| (0.125, −0.083, 0) | 2.2649 | 2.3250 | 2.4527 | 4.0707 | 4.2711 | 4.8981 |
| (0.125, −0.083, 0.25) | 2.2651 | 2.3249 | 2.4527 | 4.0764 | 4.2609 | 4.9089 |
| (0.125, −0.083, 0.5) | 2.2651 | 2.3248 | 2.4527 | 4.0893 | 4.2396 | 4.9279 |
| (0.125, −0.083, −0.25) | 2.2650 | 2.3249 | 2.4527 | 4.0822 | 4.2510 | 4.9170 |
| (0.125, 0.083, 0) | 2.2667 | 2.3237 | 2.4524 | 4.0710 | 4.2716 | 4.8988 |
| (0.125, 0.083, −0.25) | 2.2669 | 2.3236 | 2.4524 | 4.0769 | 4.2611 | 4.9095 |
| (0.125, 0.083, 0.25) | 2.2667 | 2.3238 | 2.4523 | 4.0825 | 4.2516 | 4.9177 |
| (0.125, 0.083, 0.5) | 2.2668 | 2.3237 | 2.4523 | 4.0897 | 4.2401 | 4.9286 |
| (0.5, 0.5, 0) | 2.1339 | 2.3562 | 2.4465 | 4.7081 | 4.7381 | 4.8554 |
| (0.5, 0.5, 0.5) | 2.1336 | 2.3562 | 2.4465 | 4.7084 | 4.7392 | 4.8537 |
| (0.125, −0.167, 0) | 2.2716 | 2.3279 | 2.4437 | 4.1407 | 4.3226 | 4.9443 |
| (0.125, −0.167, 0.5) | 2.2716 | 2.3279 | 2.4437 | 4.1558 | 4.2978 | 4.9652 |
| (0.125, 0.167, 0) | 2.2753 | 2.3251 | 2.4433 | 4.1415 | 4.3235 | 4.9455 |
| (0.125, 0.167, 0.5) | 2.2752 | 2.3252 | 2.4433 | 4.1566 | 4.2986 | 4.9662 |
| (0.25, −0.333, 0) | 2.2222 | 2.3365 | 2.4429 | 4.4704 | 4.5696 | 4.9949 |
| (0.25, −0.333, 0.5) | 2.2221 | 2.3365 | 2.4429 | 4.4755 | 4.5621 | 4.9948 |
| (0.25, 0.333, 0) | 2.2253 | 2.3343 | 2.4428 | 4.4730 | 4.5714 | 4.9949 |
| (0.25, 0.333, 0.5) | 2.2252 | 2.3343 | 2.4428 | 4.4782 | 4.5640 | 4.9947 |
| (0.375, 0.5, 0) | 2.1585 | 2.3512 | 2.4420 | 4.6750 | 4.7126 | 4.9016 |
| (0.375, 0.5, 0.5) | 2.1583 | 2.3512 | 2.4419 | 4.6777 | 4.7100 | 4.9007 |
| (0.25, 0.5, 0) | 2.2274 | 2.3388 | 2.4290 | 4.6185 | 4.6558 | 4.9712 |
| (0.25, 0.5, 0.5) | 2.2273 | 2.3387 | 2.4290 | 4.6261 | 4.6467 | 4.9708 |
| (0, 0.167, 0) | 2.2761 | 2.3594 | 2.4204 | 4.0968 | 4.2851 | 4.9046 |
| (0, 0.167, 0.5) | 2.2762 | 2.3594 | 2.4204 | 4.1144 | 4.2558 | 4.9330 |
| (0.125, 0.333, 0) | 2.2979 | 2.3272 | 2.4198 | 4.3853 | 4.4918 | 5.0066 |
| (0.125, 0.333, 0.5) | 2.2978 | 2.3272 | 2.4198 | 4.3930 | 4.4803 | 5.0111 |
| (0.125, −0.333, 0) | 2.2909 | 2.3337 | 2.4197 | 4.3837 | 4.4906 | 5.0065 |
| (0.125, −0.333, 0.5) | 2.2908 | 2.3338 | 2.4197 | 4.3914 | 4.4792 | 5.0112 |
| (0.125, 0.5, 0) | 2.3060 | 2.3299 | 2.4090 | 4.5656 | 4.6098 | 4.9473 |
| (0.125, 0.5, 0.5) | 2.3060 | 2.3297 | 2.4090 | 4.5744 | 4.5983 | 4.9497 |
| (0, 0.333, 0) | 2.3020 | 2.3661 | 2.3951 | 4.3509 | 4.4607 | 4.9889 |
| (0, 0.333, 0.5) | 2.3020 | 2.3661 | 2.3951 | 4.3598 | 4.4474 | 4.9961 |
| (0, 0.5, 0) | 2.3155 | 2.3666 | 2.3843 | 4.5427 | 4.5933 | 4.9199 |
| (0, 0.5, 0.5) | 2.3155 | 2.3666 | 2.3842 | 4.5501 | 4.5826 | 4.9236 |

BoltzTraP2 returned 2.5123 eV for the valence band's top and 3.9990 eV for the conduction band's bottom. Their difference is a gap of 1.487 eV, against 1.465 eV in the run that relaxed the cell, which had rVV10 and other settings. A semilocal gap is too narrow, and a hybrid functional widens it by mixing in exact exchange. In separate runs in our DFT code, the dielectric-dependent hybrid of r²SCAN made this state's gap 3.491 eV wider than r²SCAN did, so for transport the two sides were moved that much further apart. That matters only for carriers that heat excites across it, and leaves the masses as they are.

A series can swing between its points, so 40 further k-points beside the edges were calculated and kept out of the fit:

| k | V1 calculated | V1 fitted | C1 calculated | C1 fitted |
| --- | --- | --- | --- | --- |
| (0.005, 0.012, −0.015) | 2.4332 | 2.4332 | 3.9996 | 3.9996 |
| (−0.014, 0.009, 0.079) | 2.4336 | 2.4336 | 4.0012 | 4.0013 |
| (0.035, −0.032, 0.048) | 2.4354 | 2.4354 | 4.0067 | 4.0065 |
| (−0.028, −0.059, 0.205) | 2.4332 | 2.4331 | 4.0191 | 4.0187 |
| (0.005, 0.012, 0.486) | 2.4331 | 2.4331 | 4.0227 | 4.0226 |
| (−0.014, 0.009, −0.421) | 2.4335 | 2.4335 | 4.0211 | 4.0211 |
| (0.035, −0.032, −0.452) | 2.4353 | 2.4353 | 4.0290 | 4.0289 |
| (−0.028, −0.059, −0.295) | 2.4331 | 2.4332 | 4.0296 | 4.0298 |
| (0.005, 0.178, −0.015) | 2.4188 | 2.4188 | 4.1103 | 4.1105 |
| (−0.014, 0.175, 0.079) | 2.4198 | 2.4197 | 4.1109 | 4.1095 |
| (0.035, 0.135, 0.048) | 2.4273 | 2.4271 | 4.0691 | 4.0688 |
| (−0.028, 0.108, 0.205) | 2.4294 | 2.4294 | 4.0534 | 4.0530 |
| (0.13, 0.012, −0.015) | 2.4571 | 2.4572 | 4.0513 | 4.0513 |
| (0.111, 0.009, 0.079) | 2.4522 | 2.4522 | 4.0382 | 4.0383 |
| (0.16, −0.032, 0.048) | 2.4644 | 2.4644 | 4.0799 | 4.0794 |
| (0.097, −0.059, 0.205) | 2.4471 | 2.4471 | 4.0445 | 4.0442 |
| (0.13, 0.012, 0.486) | 2.4571 | 2.4571 | 4.0711 | 4.0710 |
| (0.111, 0.009, −0.421) | 2.4522 | 2.4521 | 4.0560 | 4.0561 |
| (0.16, −0.032, −0.452) | 2.4644 | 2.4644 | 4.0977 | 4.0973 |
| (0.097, −0.059, −0.295) | 2.4471 | 2.4471 | 4.0545 | 4.0547 |
| (0.38, 0.012, −0.015) | 2.5058 | 2.5058 | 4.3734 | 4.3753 |
| (0.361, 0.009, 0.079) | 2.5036 | 2.5036 | 4.3421 | 4.3390 |
| (0.41, −0.032, 0.048) | 2.5081 | 2.5081 | 4.4246 | 4.4367 |
| (0.347, −0.059, 0.205) | 2.4998 | 2.4998 | 4.3292 | 4.3258 |
| (0.38, 0.012, 0.486) | 2.5057 | 2.5058 | 4.3794 | 4.3811 |
| (0.361, 0.009, −0.421) | 2.5036 | 2.5036 | 4.3480 | 4.3451 |
| (0.41, −0.032, −0.452) | 2.5080 | 2.5080 | 4.4294 | 4.4407 |
| (0.347, −0.059, −0.295) | 2.4998 | 2.4997 | 4.3328 | 4.3283 |
| (−0.495, 0.012, −0.015) | 2.5122 | 2.5122 | 4.5416 | 4.5420 |
| (0.486, 0.009, 0.079) | 2.5121 | 2.5122 | 4.5359 | 4.5387 |
| (−0.465, −0.032, 0.048) | 2.5110 | 2.5111 | 4.5116 | 4.5236 |
| (0.472, −0.059, 0.205) | 2.5097 | 2.5097 | 4.5256 | 4.5327 |
| (−0.495, 0.012, 0.486) | 2.5121 | 2.5121 | 4.5426 | 4.5430 |
| (0.486, 0.009, −0.421) | 2.5121 | 2.5121 | 4.5373 | 4.5397 |
| (−0.465, −0.032, −0.452) | 2.5110 | 2.5110 | 4.5145 | 4.5251 |
| (0.472, −0.059, −0.295) | 2.5097 | 2.5097 | 4.5267 | 4.5332 |
| (−0.495, 0.178, −0.015) | 2.4936 | 2.4936 | 4.5847 | 4.5852 |
| (0.486, 0.175, 0.079) | 2.4941 | 2.4941 | 4.5801 | 4.5814 |
| (−0.465, 0.135, 0.048) | 2.5006 | 2.5006 | 4.5398 | 4.5492 |
| (0.472, 0.108, 0.205) | 2.5045 | 2.5046 | 4.5401 | 4.5454 |

Over all the bands, weighted by how near each level is to its edge, the root mean square miss is 0.4 meV. The series doesn't overshoot the calculated edges.

### Valleys and band edges

A valley is a minimum of a band's distance from the gap. Minima with a barrier of under 15 meV between them count as one valley, which is placed at a point of symmetry if it holds one, and its depth is that of its lowest point. These lie within 0.3 eV of their edge. Copies are those that symmetry makes, less any that are joined in that way, and more copies or bands hold more carriers at the same energy.

| Carriers | k | Depth (eV) | Copies | Bands |
| --- | --- | --- | --- | --- |
| holes | (0.5, 0, 0) | 0.000 | 1 | 1 |
| holes | (0, 0.5, 0.5) | 0.146 | 1 | 1 |
| holes | (0.5, 0.5, 0) | 0.156 | 1 | 1 |
| holes | (0, 0.5, 0) | 0.196 | 1 | 1 |
| electrons | (0, 0, 0) | 0.000 | 1 | 1 |
| electrons | (0, 0, 0.5) | 0.175 | 1 | 1 |

The highest valence band is 0.13 eV wide among the calculated points, and the lowest conduction band 0.71 eV.

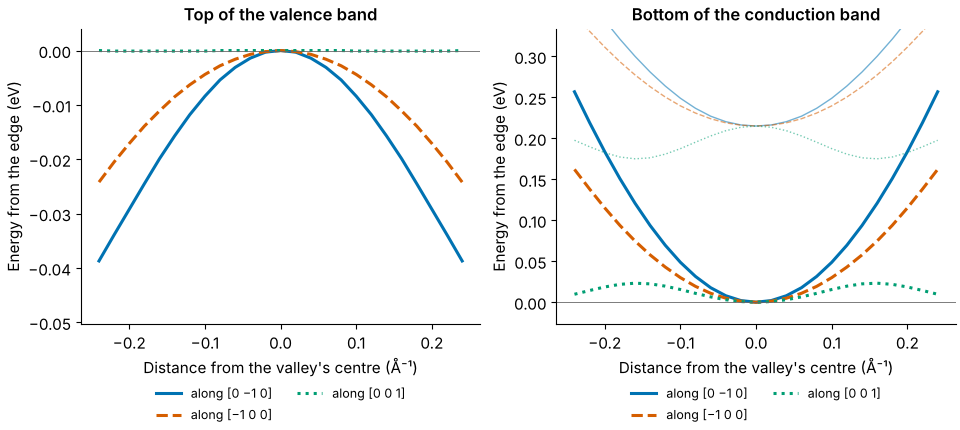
The interpolated bands of CsZnCuF4 (S32) near each edge, in r²SCAN, along the three principal axes of that side's conductivity. Thick lines are the band at the edge, and thin ones any of the next three that come into view. The two panels have their own scales.

The band at the holes' edge, in eV from that edge, through k = (0.5, 0, 0):

| Distance (Å⁻¹) | Along [0 −1 0] | Along [−1 0 0] | Along [0 0 1] |
| --- | --- | --- | --- |
| −0.24 | −0.0387 | −0.0242 | 0.0000 |
| −0.22 | −0.0339 | −0.0205 | −0.0001 |
| −0.20 | −0.0292 | −0.0171 | −0.0001 |
| −0.18 | −0.0245 | −0.0139 | −0.0001 |
| −0.16 | −0.0199 | −0.0111 | −0.0001 |
| −0.14 | −0.0157 | −0.0085 | −0.0001 |
| −0.12 | −0.0118 | −0.0063 | −0.0001 |
| −0.10 | −0.0084 | −0.0044 | −0.0001 |
| −0.08 | −0.0054 | −0.0028 | 0.0000 |
| −0.06 | −0.0031 | −0.0016 | 0.0000 |
| −0.04 | −0.0014 | −0.0007 | 0.0000 |
| −0.02 | −0.0003 | −0.0002 | 0.0000 |
| 0.00 | 0.0000 | 0.0000 | 0.0000 |
| 0.02 | −0.0003 | −0.0002 | 0.0000 |
| 0.04 | −0.0014 | −0.0007 | 0.0000 |
| 0.06 | −0.0031 | −0.0016 | 0.0000 |
| 0.08 | −0.0054 | −0.0028 | 0.0000 |
| 0.10 | −0.0084 | −0.0044 | −0.0001 |
| 0.12 | −0.0118 | −0.0063 | −0.0001 |
| 0.14 | −0.0157 | −0.0085 | −0.0001 |
| 0.16 | −0.0199 | −0.0111 | −0.0001 |
| 0.18 | −0.0245 | −0.0139 | −0.0001 |
| 0.20 | −0.0292 | −0.0171 | −0.0001 |
| 0.22 | −0.0339 | −0.0205 | −0.0001 |
| 0.24 | −0.0387 | −0.0242 | 0.0000 |

Its rise is its mean move away from the gap at ±0.04 Å⁻¹, and a parabola has m/mₑ = 3.81 eV Å² × k² over that rise. These masses are the fitted series' at this one point, and the next section's average over all the warm carriers.

| Along | Rise (meV) | Mass (mₑ) |
| --- | --- | --- |
| [0 −1 0] | 1.40 | 4.4 |
| [−1 0 0] | 0.70 | 8.7 |
| [0 0 1] | 0.00 | flat |

The band at the electrons' edge, in eV from that edge, through k = (0, 0, 0):

| Distance (Å⁻¹) | Along [0 −1 0] | Along [−1 0 0] | Along [0 0 1] |
| --- | --- | --- | --- |
| −0.24 | 0.2568 | 0.1621 | 0.0097 |
| −0.22 | 0.2192 | 0.1381 | 0.0143 |
| −0.20 | 0.1837 | 0.1151 | 0.0186 |
| −0.18 | 0.1509 | 0.0938 | 0.0218 |
| −0.16 | 0.1208 | 0.0747 | 0.0232 |
| −0.14 | 0.0936 | 0.0577 | 0.0224 |
| −0.12 | 0.0695 | 0.0429 | 0.0196 |
| −0.10 | 0.0487 | 0.0300 | 0.0155 |
| −0.08 | 0.0314 | 0.0193 | 0.0108 |
| −0.06 | 0.0177 | 0.0109 | 0.0065 |
| −0.04 | 0.0079 | 0.0049 | 0.0030 |
| −0.02 | 0.0020 | 0.0012 | 0.0008 |
| 0.00 | 0.0000 | 0.0000 | 0.0000 |
| 0.02 | 0.0020 | 0.0012 | 0.0008 |
| 0.04 | 0.0079 | 0.0049 | 0.0030 |
| 0.06 | 0.0177 | 0.0109 | 0.0065 |
| 0.08 | 0.0314 | 0.0193 | 0.0108 |
| 0.10 | 0.0487 | 0.0300 | 0.0155 |
| 0.12 | 0.0695 | 0.0429 | 0.0196 |
| 0.14 | 0.0936 | 0.0577 | 0.0224 |
| 0.16 | 0.1208 | 0.0747 | 0.0232 |
| 0.18 | 0.1509 | 0.0938 | 0.0218 |
| 0.20 | 0.1837 | 0.1151 | 0.0186 |
| 0.22 | 0.2192 | 0.1381 | 0.0143 |
| 0.24 | 0.2568 | 0.1621 | 0.0097 |

Its rises and masses are found in the same way.

| Along | Rise (meV) | Mass (mₑ) |
| --- | --- | --- |
| [0 −1 0] | 7.90 | 0.77 |
| [−1 0 0] | 4.90 | 1.2 |
| [0 0 1] | 3.00 | 2.0 |

### Effective masses

The mass that counts for conduction averages over every valley and band that the carriers occupy. With one time τ between collisions, σ = ne²τ/m, so the calculated σ/τ and n give the tensor 1/m without any knowledge of τ.

For holes at 300 K, BoltzTraP2 returned these densities and conductivities, with σ/τ in 10¹⁶ S/(m s):

| Fermi level into the band (eV) | Holes per cm³ | xx | xy | xz | yy | yz | zz |
| --- | --- | --- | --- | --- | --- | --- | --- |
| −0.270 | 1.20×10¹⁶ | 0.0028 | 0.0000 | 0.0000 | 0.0036 | 0.0001 | 0.0000 |
| −0.250 | 2.59×10¹⁶ | 0.0060 | −0.0001 | 0.0000 | 0.0079 | 0.0001 | 0.0000 |
| −0.230 | 5.62×10¹⁶ | 0.0129 | −0.0002 | 0.0000 | 0.0171 | 0.0003 | 0.0000 |
| −0.210 | 1.22×10¹⁷ | 0.0281 | −0.0003 | 0.0000 | 0.0370 | 0.0007 | 0.0000 |
| −0.190 | 2.64×10¹⁷ | 0.0608 | −0.0007 | −0.0001 | 0.0802 | 0.0015 | 0.0000 |
| −0.170 | 5.72×10¹⁷ | 0.1318 | −0.0016 | −0.0001 | 0.1738 | 0.0032 | 0.0001 |
| −0.150 | 1.24×10¹⁸ | 0.2855 | −0.0034 | −0.0003 | 0.3764 | 0.0069 | 0.0001 |
| −0.130 | 2.68×10¹⁸ | 0.6176 | −0.0074 | −0.0006 | 0.8139 | 0.0150 | 0.0003 |
| −0.110 | 5.79×10¹⁸ | 1.3331 | −0.0160 | −0.0014 | 1.7550 | 0.0323 | 0.0006 |
| −0.090 | 1.25×10¹⁹ | 2.8636 | −0.0342 | −0.0030 | 3.7612 | 0.0693 | 0.0014 |
| −0.070 | 2.66×10¹⁹ | 6.0894 | −0.0723 | −0.0063 | 7.9590 | 0.1467 | 0.0029 |
| −0.050 | 5.59×10¹⁹ | 12.6837 | −0.1485 | −0.0131 | 16.4083 | 0.3024 | 0.0060 |

Between those rows, the 1.0×10¹⁷ holes per cm³ of a net doping of 10¹⁷ have this σ/τ, in the same unit:

```
    0.023033    -0.000277    -0.000024
   -0.000277     0.030395     0.000560
   -0.000024     0.000560     0.000011
```

Dividing by ne²/mₑ = 0.2818, also in that unit, gives 1/m in 1/mₑ:

```
    0.08174    -0.00098    -0.00008
   -0.00098     0.10786     0.00199
   -0.00008     0.00199     0.00004
```

Its principal masses are 9.3 along [0 1 0], 12 along [1 0 0] and over 30 along [0 0 1]. The conductivity mass of grains side by side is their harmonic mean, 15.8 mₑ. The Fermi level lies 0.215 eV from the edge, inside the gap, where one parabolic band of free electrons would hold 6.11×10¹⁵ per cm³. The density-of-states mass is therefore (1.00×10¹⁷/6.11×10¹⁵)^(2/3) = 6.45 mₑ.

With four different tenths of the k-points left out of the fit, though never the two at the edges, the conductivity mass is 15.87, 15.79, 15.85 and 15.79. Its largest change, 0.049 mₑ, is taken as the error from the sampling.

For electrons at 300 K, BoltzTraP2 returned these densities and conductivities, with σ/τ in 10¹⁶ S/(m s):

| Fermi level into the band (eV) | Electrons per cm³ | xx | xy | xz | yy | yz | zz |
| --- | --- | --- | --- | --- | --- | --- | --- |
| −0.210 | 1.13×10¹⁶ | 0.0236 | −0.0001 | 0.0000 | 0.0386 | 0.0016 | 0.0038 |
| −0.190 | 2.45×10¹⁶ | 0.0512 | −0.0002 | 0.0000 | 0.0837 | 0.0034 | 0.0082 |
| −0.170 | 5.31×10¹⁶ | 0.1111 | −0.0004 | −0.0001 | 0.1815 | 0.0073 | 0.0178 |
| −0.150 | 1.15×10¹⁷ | 0.2406 | −0.0009 | −0.0002 | 0.3932 | 0.0159 | 0.0386 |
| −0.130 | 2.49×10¹⁷ | 0.5208 | −0.0019 | −0.0004 | 0.8513 | 0.0343 | 0.0835 |
| −0.110 | 5.38×10¹⁷ | 1.1258 | −0.0040 | −0.0008 | 1.8400 | 0.0740 | 0.1801 |
| −0.090 | 1.16×10¹⁸ | 2.4251 | −0.0087 | −0.0017 | 3.9638 | 0.1588 | 0.3858 |
| −0.070 | 2.48×10¹⁸ | 5.1878 | −0.0186 | −0.0036 | 8.4798 | 0.3370 | 0.8158 |
| −0.050 | 5.23×10¹⁸ | 10.9389 | −0.0390 | −0.0076 | 17.8828 | 0.6990 | 1.6795 |
| −0.030 | 1.08×10¹⁹ | 22.4298 | −0.0789 | −0.0161 | 36.6778 | 1.3878 | 3.2831 |
| −0.010 | 2.10×10¹⁹ | 43.7854 | −0.1500 | −0.0329 | 71.6322 | 2.5574 | 5.8671 |
| +0.010 | 3.83×10¹⁹ | 79.3537 | −0.2569 | −0.0634 | 129.9160 | 4.2408 | 9.1945 |
| +0.030 | 6.38×10¹⁹ | 131.0860 | −0.3812 | −0.1123 | 214.8200 | 6.2570 | 12.3606 |
| +0.050 | 9.67×10¹⁹ | 196.9220 | −0.4813 | −0.1797 | 323.0800 | 8.3674 | 14.4622 |

Between those rows, the 1.0×10¹⁷ electrons per cm³ of a net doping of 10¹⁷ have this σ/τ, in the same unit:

```
    0.2093    -0.0008    -0.0001
   -0.0008     0.3420     0.0138
   -0.0001     0.0138     0.0336
```

Dividing by ne²/mₑ = 0.2818, also in that unit, gives 1/m in 1/mₑ:

```
    0.743    -0.003    -0.001
   -0.003     1.214     0.049
   -0.001     0.049     0.119
```

Its principal masses are 0.82 along [0 1 0], 1.3 along [1 0 0] and 8.5 along [0 0 1]. The conductivity mass of grains side by side is their harmonic mean, 1.45 mₑ. The Fermi level lies 0.154 eV from the edge, inside the gap, where one parabolic band of free electrons would hold 6.59×10¹⁶ per cm³. The density-of-states mass is therefore (1.00×10¹⁷/6.59×10¹⁶)^(2/3) = 1.32 mₑ.

With four different tenths of the k-points left out of the fit, though never the two at the edges, the conductivity mass is 1.446, 1.443, 1.445 and 1.449. Its largest change, 0.0035 mₑ, is taken as the error from the sampling. BoltzTraP2's four fits and sums, for both carriers, took 11 s on 4 CPUs (AMD EPYC).

Hotter carriers reach further from the edge, where a band is no longer a parabola and other valleys begin:

| Carriers | T (K) | Lightest | Middle | Heaviest | Conductivity mass | Density-of-states mass |
| --- | --- | --- | --- | --- | --- | --- |
| holes | 300 | 9.26 | 12.2 | over 30 | 15.8 | 6.45 |
| holes | 600 | 17.3 | 19.4 | over 30 | 27.4 | 5.47 |
| holes | 900 | 20.8 | over 30 | over 30 | over 30 | 4.90 |
| electrons | 300 | 0.822 | 1.35 | 8.54 | 1.45 | 1.32 |
| electrons | 600 | 0.867 | 1.43 | 17.7 | 1.57 | 1.22 |
| electrons | 900 | 0.935 | 1.53 | 27.2 | 1.70 | 1.19 |

### The undoped crystal

A band holds carriers as N = 2(m kT/2πħ²)^(3/2) levels at its edge would, with m the density-of-states mass above. Heat then excites nᵢ = √(N_c N_v) exp(−E_g/2kT) of each kind. The gap is 1.487 + 3.491 = 4.978 eV, with the correction from the dielectric-dependent hybrid of r²SCAN, and is kept at its value for atoms at rest. Hybrids differ in how much exact exchange they mix in, and so in the gap. In the calculation of this polymorph's optics, HSE06 widens it by 2.894 − 1.463 = 1.431 eV. That would multiply nᵢ at 300 K by exp((3.491 − 1.431) eV/2kT), which is about 2.0×10¹⁷, and shows how uncertain nᵢ is.

| T (K) | N_c (per cm³) | N_v (per cm³) | E_g/2kT | nᵢ (per cm³) | Fermi level above the valence top (eV) |
| --- | --- | --- | --- | --- | --- |
| 300 | 3.81×10¹⁹ | 4.11×10²⁰ | 96.27 | 1.93×10⁻²² | 2.520 |
| 600 | 9.62×10¹⁹ | 9.08×10²⁰ | 48.14 | 0.368 | 2.547 |
| 900 | 1.70×10²⁰ | 1.41×10²¹ | 32.09 | 5.67×10⁶ | 2.571 |

### The Hall effect

With one kind of carrier alone, a Hall measurement gives n/r in place of the carriers' density n. With one time between collisions, the factor r is 1 for a single parabolic band, and departs from it where bands are warped or where light and heavy carriers conduct together. The sums were taken on a mesh of 81×75×25. For each carrier, S is the sum of v²(−∂f/∂E) along an axis, in 1/mₑ, and A is that of the slopes times the band's curvature in the plane of two axes, in 1/mₑ². For a field along axis 3, r₃ = A₁₂/(S₁S₂), and likewise for the others. None is given where the carriers would have to move along an axis with a mass over 3, since they would hop. A time that changes with energy would raise r. The fit and these sums took 5 s on 16 CPUs (AMD EPYC).

For electrons, axes 1, 2 and 3 lie along [0 −1 0], [−1 0 0] and [0 0 1].

| T (K) | Per cm³ | S₁ | S₂ | S₃ | A₂₃ | A₁₃ | A₁₂ | r₃ |
| --- | --- | --- | --- | --- | --- | --- | --- | --- |
| 300 | 10¹⁷ | 1.216 | 0.7427 | 0.1170 | 0.09310 | 0.1488 | 0.9046 | 1.00 |
| 300 | 10¹⁹ | 1.213 | 0.7406 | 0.1072 | 0.08541 | 0.1366 | 0.8995 | 1.00 |
| 300 | 10²⁰ | 1.185 | 0.7218 | 0.05132 | 0.04210 | 0.06709 | 0.8566 | 1.00 |
| 600 | 10¹⁷ | 1.154 | 0.7008 | 0.05662 | 0.04574 | 0.07245 | 0.8136 | 1.01 |
| 600 | 10¹⁹ | 1.151 | 0.6991 | 0.05424 | 0.04387 | 0.06943 | 0.8099 | 1.01 |
| 600 | 10²⁰ | 1.127 | 0.6829 | 0.03852 | 0.03146 | 0.04930 | 0.7753 | 1.01 |
| 900 | 10¹⁷ | 1.070 | 0.6544 | 0.03720 | 0.03019 | 0.04683 | 0.7168 | 1.02 |
| 900 | 10¹⁹ | 1.067 | 0.6529 | 0.03633 | 0.02951 | 0.04571 | 0.7136 | 1.02 |
| 900 | 10²⁰ | 1.042 | 0.6390 | 0.03013 | 0.02454 | 0.03752 | 0.6845 | 1.03 |

### Limits

A mass's error bar is its largest change when a tenth of the k-points is left out of the fit. That covers the sampling alone, and not the functional or the model. Along [0 0 1] the electrons' mass is over 3, so their motion that way would be by hopping, and band transport's values along it aren't to be believed. No Boltzmann mobility is given for holes. The holes' conductivity mass is over 3 electron masses, so they would go only about an atomic spacing between collisions, and band transport doesn't describe them. No Boltzmann mobility is given for electrons. It would need the static permittivity and the elastic constants of this cell from DFT. Whether the crystal can be doped is a question for its defects.

## Thermoelectric transport in CsZnCuF4 (S32)

The bands are VASP's, in r²SCAN, with a Hubbard U where the polymorph has one.

The values are those of state S32, which stands for the polymorph. The bands, and any rates of scattering, are those of the calculation of the carriers.

### From the bands alone

The Seebeck coefficient S is the mean entropy that a carrier takes with it, over its charge. It depends on how the time between collisions changes with energy, and not on its size, so with few carriers, all of one kind, the bands nearly settle it. Rigid bands are filled to each doping. Two simple models show how much it hangs on the scattering: one time for all carriers, and a rate in proportion to the density of states, as sound waves give. σ/τ is the conductivity for each second of that one time. A mean S is tr(σS)/tr σ, in which each direction counts by its conductivity, so off-diagonal terms can put it outside the three entries shown. The second model's rate can turn the sign of S, which is that model's doing and no prediction. Where heat excites about as many carriers as the doping gives, electrons and holes cancel in S, which then hangs on the gap and on the ratio of their times.

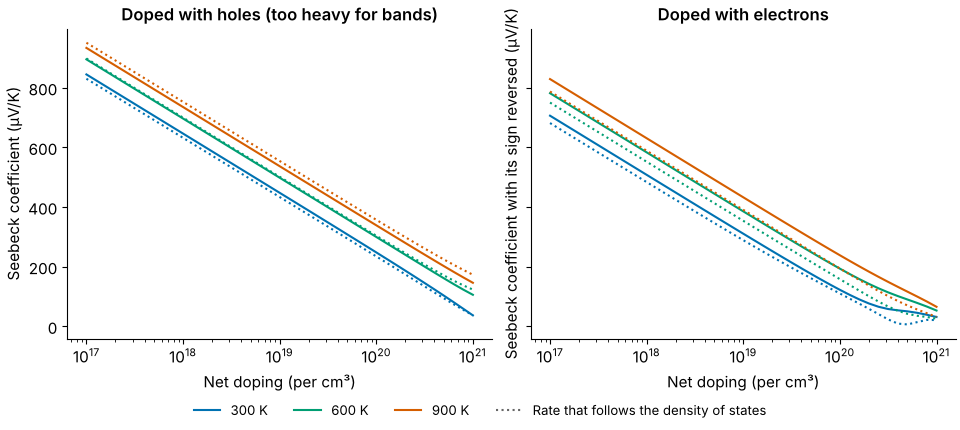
The Seebeck coefficient of CsZnCuF4 (S32) from its bands alone, for grains side by side. Solid lines give every carrier the same time between collisions, and dotted ones a rate of scattering in proportion to the density of states. Where the carriers are too heavy for bands, the values are only formal.

With holes, which are too heavy for band transport, so that these are formal values, BoltzTraP2's sums give the following, with S in μV/K:

| T (K) | Net doping per cm³ | Fermi level into the band (eV) | S xx | S yy | S zz | Mean S | Mean S in the second model | σ/τ (S/(m s)) |
| --- | --- | --- | --- | --- | --- | --- | --- | --- |
| 300 | 10¹⁷ | −0.215 | +865 | +830 | +977 | +845 | +830 | 1.78×10¹⁴ |
| 300 | 3×10¹⁷ | −0.187 | +771 | +735 | +883 | +750 | +736 | 5.34×10¹⁴ |
| 300 | 10¹⁸ | −0.156 | +667 | +631 | +779 | +647 | +632 | 1.78×10¹⁵ |
| 300 | 3×10¹⁸ | −0.127 | +572 | +536 | +685 | +552 | +538 | 5.34×10¹⁵ |
| 300 | 10¹⁹ | −0.096 | +468 | +432 | +582 | +448 | +434 | 1.77×10¹⁶ |
| 300 | 3×10¹⁹ | −0.067 | +374 | +337 | +489 | +353 | +339 | 5.27×10¹⁶ |
| 300 | 10²⁰ | −0.034 | +269 | +231 | +393 | +248 | +235 | 1.70×10¹⁷ |
| 300 | 3×10²⁰ | 0.000 | +173 | +131 | +313 | +150 | +139 | 4.60×10¹⁷ |
| 300 | 10²¹ | +0.053 | +66 | +2 | +219 | +37 | +37 | 9.94×10¹⁷ |
| 600 | 10¹⁷ | −0.471 | +926 | +861 | +1018 | +895 | +898 | 1.03×10¹⁴ |
| 600 | 3×10¹⁷ | −0.414 | +831 | +766 | +923 | +801 | +804 | 3.08×10¹⁴ |
| 600 | 10¹⁸ | −0.352 | +728 | +662 | +819 | +697 | +700 | 1.03×10¹⁵ |
| 600 | 3×10¹⁸ | −0.295 | +633 | +568 | +725 | +602 | +605 | 3.08×10¹⁵ |
| 600 | 10¹⁹ | −0.233 | +529 | +464 | +621 | +499 | +502 | 1.02×10¹⁶ |
| 600 | 3×10¹⁹ | −0.176 | +435 | +369 | +526 | +404 | +407 | 3.05×10¹⁶ |
| 600 | 10²⁰ | −0.111 | +331 | +263 | +421 | +300 | +304 | 9.91×10¹⁶ |
| 600 | 3×10²⁰ | −0.049 | +238 | +164 | +322 | +205 | +212 | 2.76×10¹⁷ |
| 600 | 10²¹ | +0.032 | +142 | +44 | +201 | +106 | +123 | 7.06×10¹⁷ |
| 900 | 10¹⁷ | −0.741 | +964 | +886 | +998 | +934 | +951 | 7.39×10¹³ |
| 900 | 3×10¹⁷ | −0.656 | +869 | +792 | +904 | +839 | +857 | 2.22×10¹⁴ |
| 900 | 10¹⁸ | −0.563 | +765 | +688 | +800 | +736 | +753 | 7.39×10¹⁴ |
| 900 | 3×10¹⁸ | −0.477 | +671 | +593 | +705 | +641 | +658 | 2.22×10¹⁵ |
| 900 | 10¹⁹ | −0.384 | +567 | +490 | +601 | +537 | +555 | 7.37×10¹⁵ |
| 900 | 3×10¹⁹ | −0.298 | +473 | +395 | +506 | +443 | +460 | 2.20×10¹⁶ |
| 900 | 10²⁰ | −0.203 | +369 | +290 | +401 | +339 | +357 | 7.21×10¹⁶ |
| 900 | 3×10²⁰ | −0.112 | +275 | +193 | +303 | +245 | +266 | 2.06×10¹⁷ |
| 900 | 10²¹ | 0.000 | +175 | +81 | +185 | +146 | +173 | 5.82×10¹⁷ |

With four different tenths of the k-points left out of the fit, the mean S at 300 K and 10¹⁹ holes per cm³ is +447.1, +448.0, +448.1 and +447.9.

With electrons, BoltzTraP2's sums give the following, with S in μV/K:

| T (K) | Net doping per cm³ | Fermi level into the band (eV) | S xx | S yy | S zz | Mean S | Mean S in the second model | σ/τ (S/(m s)) |
| --- | --- | --- | --- | --- | --- | --- | --- | --- |
| 300 | 10¹⁷ | −0.154 | −711 | −713 | −626 | −706 | −682 | 1.95×10¹⁵ |
| 300 | 3×10¹⁷ | −0.125 | −616 | −618 | −531 | −612 | −587 | 5.85×10¹⁵ |
| 300 | 10¹⁸ | −0.094 | −513 | −514 | −427 | −508 | −484 | 1.95×10¹⁶ |
| 300 | 3×10¹⁸ | −0.065 | −418 | −420 | −333 | −414 | −390 | 5.84×10¹⁶ |
| 300 | 10¹⁹ | −0.032 | −315 | −317 | −229 | −311 | −289 | 1.94×10¹⁷ |
| 300 | 3×10¹⁹ | +0.002 | −222 | −223 | −134 | −218 | −201 | 5.73×10¹⁷ |
| 300 | 10²⁰ | +0.052 | −124 | −126 | −38 | −123 | −110 | 1.84×10¹⁸ |
| 300 | 3×10²⁰ | +0.141 | −58 | −60 | −77 | −60 | −27 | 5.11×10¹⁸ |
| 300 | 10²¹ | +0.305 | −37 | −30 | +42 | −32 | −21 | 1.45×10¹⁹ |
| 600 | 10¹⁷ | −0.355 | −784 | −785 | −704 | −782 | −750 | 1.80×10¹⁵ |
| 600 | 3×10¹⁷ | −0.298 | −690 | −690 | −609 | −687 | −656 | 5.39×10¹⁵ |
| 600 | 10¹⁸ | −0.236 | −586 | −587 | −506 | −584 | −552 | 1.79×10¹⁶ |
| 600 | 3×10¹⁸ | −0.179 | −491 | −492 | −411 | −489 | −457 | 5.38×10¹⁶ |
| 600 | 10¹⁹ | −0.115 | −388 | −389 | −308 | −386 | −354 | 1.79×10¹⁷ |
| 600 | 3×10¹⁹ | −0.054 | −294 | −295 | −217 | −292 | −260 | 5.33×10¹⁷ |
| 600 | 10²⁰ | +0.024 | −195 | −195 | −128 | −194 | −158 | 1.74×10¹⁸ |
| 600 | 3×10²⁰ | +0.124 | −119 | −117 | −87 | −117 | −70 | 4.91×10¹⁸ |
| 600 | 10²¹ | +0.298 | −60 | −50 | +29 | −53 | −26 | 1.38×10¹⁹ |
| 900 | 10¹⁷ | −0.577 | −833 | −830 | −759 | −829 | −787 | 1.65×10¹⁵ |
| 900 | 3×10¹⁷ | −0.492 | −738 | −735 | −665 | −735 | −693 | 4.96×10¹⁵ |
| 900 | 10¹⁸ | −0.398 | −635 | −631 | −561 | −631 | −589 | 1.65×10¹⁶ |
| 900 | 3×10¹⁸ | −0.313 | −540 | −537 | −467 | −536 | −494 | 4.96×10¹⁶ |
| 900 | 10¹⁹ | −0.218 | −437 | −433 | −364 | −433 | −391 | 1.65×10¹⁷ |
| 900 | 3×10¹⁹ | −0.129 | −343 | −339 | −271 | −339 | −297 | 4.92×10¹⁷ |
| 900 | 10²⁰ | −0.024 | −242 | −238 | −176 | −238 | −194 | 1.61×10¹⁸ |
| 900 | 3×10²⁰ | +0.095 | −158 | −151 | −100 | −153 | −105 | 4.56×10¹⁸ |
| 900 | 10²¹ | +0.284 | −74 | −62 | +11 | −66 | −32 | 1.25×10¹⁹ |

With four different tenths of the k-points left out of the fit, the mean S at 300 K and 10¹⁹ electrons per cm³ is −311.0, −310.8, −310.7 and −310.8.

### Limits

The error bar on a Seebeck coefficient from the bands alone is its largest change when a tenth of the k-points is left out of the fit. That covers the sampling alone, and not the functional or the model. Along [0 0 1] the electrons' mass is over 3, so their motion that way would be by hopping, and band transport's values along it aren't to be believed. No power factor is given for holes. The holes' conductivity mass is over 3 electron masses, so they would go only about an atomic spacing between collisions, and band transport doesn't describe them. No power factor is given for electrons. It would need the static permittivity and the elastic constants of this cell from DFT. The holes are so heavy that they may hop, and the Seebeck coefficient of a band then doesn't apply. The bands are taken as rigid, and as they are at 0 K. Whether the crystal can be doped so far, or survives these temperatures, isn't decided here.
